# Simulated properties of K6Rb6Tl6Hg7Au7F32, polymorph S36

The nominal charges in K6Rb6Tl6Hg7Au7F32 are K +1, Rb +1, Tl +1, Hg +1, Au +1 and F -1. A structure search gave the polymorphs and their orderings their names. “The learned potential” is the interatomic potential of that search. These logs supplement a report on the compound, whose other calculations supply the inputs that aren't derived here.

S36, an ordered state, as relaxed in r²SCAN+rVV10 with no U, in fractional coordinates:
P1; a 6.940, b 11.101, c 16.542, α 74.8, β 80.4, γ 83.4
K 0.848 0.735 0.727
K 0.430 0.157 0.931
K 0.660 0.714 0.411
K 0.179 0.881 0.444
K 0.336 0.959 0.790
K 0.709 0.989 0.540
Rb 0.340 0.497 0.849
Rb 0.486 0.347 0.613
Rb 0.940 0.760 0.953
Rb 0.987 0.556 0.555
Rb 0.375 0.816 0.034
Rb 0.885 0.370 0.793
Tl 0.404 0.681 0.639
Tl 0.800 0.051 0.785
Tl 0.182 0.723 0.264
Tl 0.869 0.407 0.009
Tl 0.196 0.101 0.583
Tl 0.775 0.611 0.179
Hg 0.860 0.307 0.432
Hg 0.722 0.947 0.169
Hg 0.936 0.093 0.020
Hg 0.362 0.337 0.392
Hg 0.247 0.072 0.190
Hg 0.376 0.481 0.075
Hg 0.582 0.083 0.324
Au 0.048 0.183 0.307
Au 0.422 0.524 0.245
Au 0.722 0.343 0.273
Au 0.412 0.279 0.213
Au 0.062 0.442 0.289
Au 0.073 0.336 0.140
Au 0.791 0.180 0.157
F 0.728 0.473 0.479
F 0.307 0.625 0.965
F 0.004 0.888 0.790
F 0.560 0.197 0.767
F 0.111 0.904 0.171
F 0.926 0.547 0.888
F 0.550 0.210 0.481
F 0.709 0.803 0.097
F 0.040 0.720 0.394
F 0.669 0.585 0.046
F 0.412 0.878 0.272
F 0.364 0.637 0.524
F 0.882 0.014 0.383
F 0.868 0.183 0.560
F 0.046 0.164 0.729
F 0.805 0.135 0.893
F 0.070 0.651 0.118
F 0.226 0.128 0.423
F 0.145 0.992 0.942
F 0.612 0.370 0.958
F 0.691 0.750 0.578
F 0.162 0.823 0.609
F 0.093 0.284 0.933
F 0.166 0.552 0.700
F 0.827 0.754 0.256
F 0.608 0.932 0.886
F 0.442 0.032 0.080
F 0.438 0.738 0.749
F 0.606 0.517 0.692
F 0.180 0.344 0.515
F 0.682 0.973 0.698
F 0.524 0.930 0.432
K has 6 or 7 F at 2.48–3.00 Å (uncounted ones from 3.04); Rb has 7 or 8 F at 2.64–3.27 Å; Tl has 4 or 6 F at 2.14–2.68 Å; Hg has 2 to 4 F at 2.13–2.58 Å; Au has 0 or 2 F at 2.28–2.37 Å; Tl–Au contacts of 2.66 Å.
By those neighbours, the K polyhedra share corners and edges with one another and form chains; the Rb polyhedra share corners, edges and faces with one another and form chains; the Tl polyhedra share corners with one another and form isolated groups; the Hg polyhedra share corners and edges with one another and form isolated groups; no two Au share an anion. All the bonds between cations and anions together form isolated groups and a three-dimensional network.

A calculation below may use another cell or other axes, or relax the structure again.

## Charges and bonding of K6Rb6Tl6Hg7Au7F32 in polymorph S36

It is one ordered structure, in space group P1.

Bader's analysis divides space at the surfaces across which the electron density has no gradient, so that each nucleus has a basin. The basins were found in the density of all electrons, rebuilt from the projector-augmented waves, with the weights of Yu and Trinkle in critic2. The smooth valence density was then added up in them, since a grid can't resolve the cusps at the nuclei.

The cell has 64 atoms, and these vectors in Å, which fix the axes x, y and z and all fractional coordinates: a₁ = (6.9399, -0.0023, -0.0083); a₂ = (1.2889, 11.0257, -0.0120); a₃ = (2.7925, 4.0630, 15.7898). The density is that of r²SCAN+rVV10 in VASP at 600 eV, on a 5×3×2 mesh of k-points, and is tabulated on a grid of 100×160×240 points.

```
       N       E                     dE             d eps       ncg     rms          rms(c)
DAV:   1    -0.136270532441E+04   -0.13627E+04   -0.13762E+01 21136   0.225E+01    0.114E+01
DAV:   2    -0.136246842267E+04    0.23690E+00   -0.33343E+00 20992   0.128E+01    0.117E+01
DAV:   3    -0.136248266097E+04   -0.14238E-01   -0.56503E-01 24496   0.319E+00    0.841E+00
DAV:   4    -0.136240568948E+04    0.76971E-01   -0.16492E-01 24520   0.373E+00    0.217E+00
DAV:   5    -0.136239665314E+04    0.90363E-02   -0.11725E-01 24432   0.154E+00    0.348E+00
DAV:   6    -0.136239673333E+04   -0.80190E-04   -0.43273E-02 22384   0.131E+00    0.210E+00
DAV:   7    -0.136239173850E+04    0.49948E-02   -0.14007E-02 25288   0.948E-01    0.734E-01
DAV:   8    -0.136238958876E+04    0.21497E-02   -0.10474E-02 25456   0.634E-01    0.405E-01
DAV:   9    -0.136238958147E+04    0.72894E-05   -0.48784E-03 25632   0.272E-01    0.303E-01
DAV:  10    -0.136238955461E+04    0.26862E-04   -0.87501E-04 24760   0.123E-01    0.237E-01
DAV:  11    -0.136238943754E+04    0.11707E-03   -0.18170E-04 15712   0.108E-01    0.116E-01
DAV:  12    -0.136238941309E+04    0.24456E-04   -0.55038E-04 22608   0.117E-01    0.213E-01
DAV:  13    -0.136238943475E+04   -0.21662E-04   -0.25269E-04 18944   0.603E-02    0.202E-01
DAV:  14    -0.136238943562E+04   -0.87143E-06   -0.15784E-05  8536   0.250E-02
   1 F= -.13623894E+04 E0= -.13623785E+04  d E =-.218114E-01
```

This is critic2's table, with the atoms in order of atomic number. Volumes are in bohr³, each of 0.14818 Å³. The last column has the valence electrons in each basin, and the columns cp, ncp and mult, which label the sites, aren't used. Nor are Pop and Lap, the sums of the whole density and its Laplacian, which the cusps spoil.

```
* Integrated atomic properties
# Integrable properties 1 to 4
# Id   cp   ncp   Name  Z   mult     Volume            Pop             Lap          electrons
  1    1    1      F    9   --   1.16545868E+02  9.74880139E+00 -3.88499786E-01  7.77427682E+00
  2    2    2      F    9   --   1.19905847E+02  9.71915680E+00  2.27442800E+00  7.75208651E+00
  3    3    3      F    9   --   1.07856839E+02  9.70111197E+00 -2.28770765E-01  7.74912103E+00
  4    4    4      F    9   --   1.30074307E+02  9.76589390E+00  1.98008434E-01  7.76123203E+00
  5    5    5      F    9   --   9.24123488E+01  9.77650766E+00 -5.93064698E-01  7.71829349E+00
  6    6    6      F    9   --   1.22669903E+02  9.71072495E+00 -1.16803011E+00  7.76513479E+00
  7    7    7      F    9   --   8.96252767E+01  9.70885747E+00 -2.74672777E+00  7.74149480E+00
  8    8    8      F    9   --   9.45985046E+01  9.71560401E+00 -2.25593630E-01  7.73766862E+00
  9    9    9      F    9   --   1.16670707E+02  9.78356093E+00 -4.41710778E-01  7.76993624E+00
  10   10   10     F    9   --   9.67170276E+01  9.77302438E+00 -1.39178259E+00  7.76014239E+00
  11   11   11     F    9   --   1.05970195E+02  9.72711400E+00  1.03333604E-01  7.76046746E+00
  12   12   12     F    9   --   1.14287135E+02  9.72258358E+00 -1.42165116E+00  7.74107516E+00
  13   13   13     F    9   --   1.03929834E+02  9.78864908E+00 -3.30823848E+00  7.73890179E+00
  14   14   14     F    9   --   1.06713607E+02  9.70544559E+00  2.72577003E-01  7.73393158E+00
  15   15   15     F    9   --   1.28084300E+02  9.74440665E+00 -1.00701532E-01  7.74348184E+00
  16   16   16     F    9   --   9.47242885E+01  9.66151226E+00 -1.42595886E+00  7.73677420E+00
  17   17   17     F    9   --   9.49842512E+01  9.74624000E+00 -1.66702523E-01  7.74612282E+00
  18   18   18     F    9   --   8.74456880E+01  9.66356338E+00  3.46172577E+00  7.74890899E+00
  19   19   19     F    9   --   1.10642601E+02  9.71772703E+00  5.39491749E-01  7.76057483E+00
  20   20   20     F    9   --   1.15899265E+02  9.82447164E+00 -9.20601188E-01  7.76480653E+00
  21   21   21     F    9   --   1.12323054E+02  9.86957682E+00  1.88481104E+00  7.76380465E+00
  22   22   22     F    9   --   1.20492375E+02  9.75367086E+00  1.97333458E+00  7.75965011E+00
  23   23   23     F    9   --   1.10250441E+02  9.74234502E+00  5.20300352E-01  7.78352124E+00
  24   24   24     F    9   --   1.17682142E+02  9.77011879E+00 -3.80007339E-01  7.78812738E+00
  25   25   25     F    9   --   9.39770918E+01  9.67393738E+00 -1.48704677E+00  7.74453636E+00
  26   26   26     F    9   --   1.17758225E+02  9.78004866E+00 -3.78603114E-01  7.76745077E+00
  27   27   27     F    9   --   1.02989412E+02  9.78957951E+00 -1.23078676E+00  7.74465112E+00
  28   28   28     F    9   --   1.27695764E+02  9.78549404E+00  1.74777637E+00  7.73722902E+00
  29   29   29     F    9   --   1.16701744E+02  9.75356576E+00  1.22871803E+00  7.78430758E+00
  30   30   30     F    9   --   1.07402540E+02  9.76107152E+00  5.80637111E-01  7.75129640E+00
  31   31   31     F    9   --   1.12417634E+02  9.71940829E+00 -5.49146324E-02  7.75673020E+00
  32   32   32     F    9   --   9.79319360E+01  9.67785498E+00  1.13442480E+00  7.72691540E+00
  33   33   33     K    19  --   1.42926779E+02  1.74931261E+01 -2.27090166E-01  8.09786746E+00
  34   34   34     K    19  --   1.30899853E+02  1.79874344E+01  3.73784153E-01  8.11356327E+00
  35   35   35     K    19  --   1.33857625E+02  1.87825130E+01 -7.52621394E-01  8.10763200E+00
  36   36   36     K    19  --   1.27369908E+02  1.81896785E+01 -2.49810163E-02  8.11871608E+00
  37   37   37     K    19  --   1.34767952E+02  1.73159979E+01 -2.05899647E-01  8.11201252E+00
  38   38   38     K    19  --   1.29923089E+02  1.77335373E+01 -1.64173000E-01  8.11755833E+00
  39   39   39     Rb   37  --   1.78271545E+02  3.46196697E+01 -1.59461804E+00  8.10192173E+00
  40   40   40     Rb   37  --   1.86332131E+02  3.45426661E+01 -2.56451653E+00  8.09699171E+00
  41   41   41     Rb   37  --   1.69821104E+02  3.45946065E+01 -1.49141095E+00  8.09867831E+00
  42   42   42     Rb   37  --   1.77949781E+02  3.72393688E+01  1.23366742E+00  8.09807299E+00
  43   43   43     Rb   37  --   1.60055576E+02  3.45364548E+01  3.09889290E-02  8.10505621E+00
  44   44   44     Rb   37  --   1.82580093E+02  3.46434611E+01  2.73916696E+00  8.09622836E+00
  45   45   45     Au   79  --   1.24431091E+02  7.52003703E+01  1.54887828E+00  1.87293667E+01
  46   46   46     Au   79  --   1.62272007E+02  8.04644951E+01  4.63179355E+00  1.90995314E+01
  47   47   47     Au   79  --   1.32999112E+02  7.80472736E+01  2.68984922E+00  1.90497065E+01
  48   48   48     Au   79  --   1.32928301E+02  7.71539590E+01 -1.27148867E+00  1.90341162E+01
  49   49   49     Au   79  --   1.50244783E+02  7.68181530E+01 -1.10194648E-01  1.90186958E+01
  50   50   50     Au   79  --   1.49780618E+02  7.35332830E+01  1.95581813E+00  1.90615282E+01
  51   51   51     Au   79  --   1.45869778E+02  7.95566324E+01 -3.34303933E+00  1.90415194E+01
  52   52   52     Hg   80  --   1.30044226E+02  8.67997263E+01  1.29967686E+00  1.91540603E+01
  53   53   53     Hg   80  --   1.34023430E+02  7.34207621E+01  1.99457445E+00  1.91413301E+01
  54   54   54     Hg   80  --   1.56130509E+02  7.56762484E+01  2.02728619E+00  1.92448135E+01
  55   55   55     Hg   80  --   1.42649823E+02  9.21028782E+01  8.82414350E-01  1.92317717E+01
  56   56   56     Hg   80  --   1.39997939E+02  7.26915653E+01 -3.28678437E-01  1.92590097E+01
  57   57   57     Hg   80  --   1.44253746E+02  8.03691200E+01 -6.21491339E+00  1.93171579E+01
  58   58   58     Hg   80  --   1.38073858E+02  8.10968743E+01  2.35506644E+00  1.92667371E+01
  59   59   59     Tl   81  --   1.06466464E+02  7.49880654E+01  1.92043597E-01  1.31326553E+01
  60   60   60     Tl   81  --   1.04284082E+02  7.56443676E+01 -4.52168128E-02  1.31233525E+01
  61   61   61     Tl   81  --   1.50492583E+02  7.53980755E+01  9.72829648E-01  1.38547433E+01
  62   62   62     Tl   81  --   1.34306688E+02  8.75671412E+01 -1.82542008E+00  1.38199217E+01
  63   63   63     Tl   81  --   2.02263298E+02  7.80180711E+01 -5.30298039E+00  1.41498173E+01
  64   64   64     Tl   81  --   1.33632576E+02  7.63974017E+01  2.67922997E+00  1.38932116E+01
------------------------------------------------------------------------------------------------
  Sum                            8.15728050E+03  2.20040461E+03  2.74780199E-11  6.94999997E+02
```

critic2 took 18.8 s, reading the grids included, with 16 threads (AMD EPYC).

The basins hold 695.000 of the cell's 695 valence electrons, and fill 1208.78 of its 1208.78 Å³. An atom's charge is the valence count that the calculation gives it, less the electrons N in its basin. Its radius is that of a sphere of the basin's volume.

| Site | Atoms | Fractional position | Valence | N | Charge (e) | Volume (Å³) | Radius (Å) |
| --- | --- | --- | --- | --- | --- | --- | --- |
| K1 | 1 | 0.848 0.735 0.727 | 9 | 8.098 | +0.902 | 21.18 | 1.72 |
| K2 | 1 | 0.430 0.157 0.931 | 9 | 8.114 | +0.886 | 19.40 | 1.67 |
| K3 | 1 | 0.660 0.714 0.411 | 9 | 8.108 | +0.892 | 19.84 | 1.68 |
| K4 | 1 | 0.179 0.881 0.444 | 9 | 8.119 | +0.881 | 18.87 | 1.65 |
| K5 | 1 | 0.336 0.959 0.790 | 9 | 8.112 | +0.888 | 19.97 | 1.68 |
| K6 | 1 | 0.709 0.989 0.540 | 9 | 8.118 | +0.882 | 19.25 | 1.66 |
| Rb1 | 1 | 0.340 0.497 0.849 | 9 | 8.102 | +0.898 | 26.42 | 1.85 |
| Rb2 | 1 | 0.486 0.347 0.613 | 9 | 8.097 | +0.903 | 27.61 | 1.87 |
| Rb3 | 1 | 0.940 0.760 0.953 | 9 | 8.099 | +0.901 | 25.16 | 1.82 |
| Rb4 | 1 | 0.987 0.556 0.555 | 9 | 8.098 | +0.902 | 26.37 | 1.85 |
| Rb5 | 1 | 0.375 0.816 0.034 | 9 | 8.105 | +0.895 | 23.72 | 1.78 |
| Rb6 | 1 | 0.885 0.370 0.793 | 9 | 8.096 | +0.904 | 27.06 | 1.86 |
| Tl1 | 1 | 0.404 0.681 0.639 | 15 | 13.133 | +1.867 | 15.78 | 1.56 |
| Tl2 | 1 | 0.800 0.051 0.785 | 15 | 13.123 | +1.877 | 15.45 | 1.55 |
| Tl3 | 1 | 0.182 0.723 0.264 | 15 | 13.855 | +1.145 | 22.30 | 1.75 |
| Tl4 | 1 | 0.869 0.407 0.009 | 15 | 13.820 | +1.180 | 19.90 | 1.68 |
| Tl5 | 1 | 0.196 0.101 0.583 | 15 | 14.150 | +0.850 | 29.97 | 1.93 |
| Tl6 | 1 | 0.775 0.611 0.179 | 15 | 13.893 | +1.107 | 19.80 | 1.68 |
| Hg1 | 1 | 0.860 0.307 0.432 | 20 | 19.154 | +0.846 | 19.27 | 1.66 |
| Hg2 | 1 | 0.722 0.947 0.169 | 20 | 19.141 | +0.859 | 19.86 | 1.68 |
| Hg3 | 1 | 0.936 0.093 0.020 | 20 | 19.245 | +0.755 | 23.14 | 1.77 |
| Hg4 | 1 | 0.362 0.337 0.392 | 20 | 19.232 | +0.768 | 21.14 | 1.72 |
| Hg5 | 1 | 0.247 0.072 0.190 | 20 | 19.259 | +0.741 | 20.75 | 1.70 |
| Hg6 | 1 | 0.376 0.481 0.075 | 20 | 19.317 | +0.683 | 21.38 | 1.72 |
| Hg7 | 1 | 0.582 0.083 0.324 | 20 | 19.267 | +0.733 | 20.46 | 1.70 |
| Au1 | 1 | 0.048 0.183 0.307 | 19 | 18.729 | +0.271 | 18.44 | 1.64 |
| Au2 | 1 | 0.422 0.524 0.245 | 19 | 19.099 | -0.099 | 24.05 | 1.79 |
| Au3 | 1 | 0.722 0.343 0.273 | 19 | 19.050 | -0.050 | 19.71 | 1.68 |
| Au4 | 1 | 0.412 0.279 0.213 | 19 | 19.034 | -0.034 | 19.70 | 1.68 |
| Au5 | 1 | 0.062 0.442 0.289 | 19 | 19.019 | -0.019 | 22.26 | 1.75 |
| Au6 | 1 | 0.073 0.336 0.140 | 19 | 19.061 | -0.061 | 22.20 | 1.74 |
| Au7 | 1 | 0.791 0.180 0.157 | 19 | 19.041 | -0.041 | 21.62 | 1.73 |
| F1 | 1 | 0.728 0.473 0.479 | 7 | 7.774 | -0.774 | 17.27 | 1.60 |
| F2 | 1 | 0.307 0.625 0.965 | 7 | 7.752 | -0.752 | 17.77 | 1.62 |
| F3 | 1 | 0.004 0.888 0.790 | 7 | 7.749 | -0.749 | 15.98 | 1.56 |
| F4 | 1 | 0.560 0.197 0.767 | 7 | 7.761 | -0.761 | 19.27 | 1.66 |
| F5 | 1 | 0.111 0.904 0.171 | 7 | 7.718 | -0.718 | 13.69 | 1.48 |
| F6 | 1 | 0.926 0.547 0.888 | 7 | 7.765 | -0.765 | 18.18 | 1.63 |
| F7 | 1 | 0.550 0.210 0.481 | 7 | 7.742 | -0.742 | 13.28 | 1.47 |
| F8 | 1 | 0.709 0.803 0.097 | 7 | 7.738 | -0.738 | 14.02 | 1.50 |
| F9 | 1 | 0.040 0.720 0.394 | 7 | 7.770 | -0.770 | 17.29 | 1.60 |
| F10 | 1 | 0.669 0.585 0.046 | 7 | 7.760 | -0.760 | 14.33 | 1.51 |
| F11 | 1 | 0.412 0.878 0.272 | 7 | 7.761 | -0.761 | 15.70 | 1.55 |
| F12 | 1 | 0.364 0.637 0.524 | 7 | 7.741 | -0.741 | 16.94 | 1.59 |
| F13 | 1 | 0.882 0.014 0.383 | 7 | 7.739 | -0.739 | 15.40 | 1.54 |
| F14 | 1 | 0.868 0.183 0.560 | 7 | 7.734 | -0.734 | 15.81 | 1.56 |
| F15 | 1 | 0.046 0.164 0.729 | 7 | 7.744 | -0.744 | 18.98 | 1.65 |
| F16 | 1 | 0.805 0.135 0.893 | 7 | 7.737 | -0.737 | 14.04 | 1.50 |
| F17 | 1 | 0.070 0.651 0.118 | 7 | 7.746 | -0.746 | 14.08 | 1.50 |
| F18 | 1 | 0.226 0.128 0.423 | 7 | 7.749 | -0.749 | 12.96 | 1.46 |
| F19 | 1 | 0.145 0.992 0.942 | 7 | 7.761 | -0.761 | 16.40 | 1.58 |
| F20 | 1 | 0.612 0.370 0.958 | 7 | 7.765 | -0.765 | 17.17 | 1.60 |
| F21 | 1 | 0.691 0.750 0.578 | 7 | 7.764 | -0.764 | 16.64 | 1.58 |
| F22 | 1 | 0.162 0.823 0.609 | 7 | 7.760 | -0.760 | 17.86 | 1.62 |
| F23 | 1 | 0.093 0.284 0.933 | 7 | 7.784 | -0.784 | 16.34 | 1.57 |
| F24 | 1 | 0.166 0.552 0.700 | 7 | 7.788 | -0.788 | 17.44 | 1.61 |
| F25 | 1 | 0.827 0.754 0.256 | 7 | 7.745 | -0.745 | 13.93 | 1.49 |
| F26 | 1 | 0.608 0.932 0.886 | 7 | 7.768 | -0.768 | 17.45 | 1.61 |
| F27 | 1 | 0.442 0.032 0.080 | 7 | 7.745 | -0.745 | 15.26 | 1.54 |
| F28 | 1 | 0.438 0.738 0.749 | 7 | 7.737 | -0.737 | 18.92 | 1.65 |
| F29 | 1 | 0.606 0.517 0.692 | 7 | 7.784 | -0.784 | 17.29 | 1.60 |
| F30 | 1 | 0.180 0.344 0.515 | 7 | 7.751 | -0.751 | 15.92 | 1.56 |
| F31 | 1 | 0.682 0.973 0.698 | 7 | 7.757 | -0.757 | 16.66 | 1.58 |
| F32 | 1 | 0.524 0.930 0.432 | 7 | 7.727 | -0.727 | 14.51 | 1.51 |

For an error bar the charges were found again in r²SCAN with lighter settings: 500 eV, a 4×2×2 mesh, a grid of 90×144×200 points and no rVV10.

```
* Integrated atomic properties
# Integrable properties 1 to 4
# Id   cp   ncp   Name  Z   mult     Volume            Pop             Lap          electrons
  1    1    1      F    9   --   1.16489382E+02  9.75434473E+00 -8.87990417E-01  7.77456505E+00
  2    2    2      F    9   --   1.20154440E+02  9.81259033E+00 -5.41872513E+00  7.75272173E+00
  3    3    3      F    9   --   1.07892896E+02  9.85435626E+00 -4.31171408E-01  7.74971573E+00
  4    4    4      F    9   --   1.29780230E+02  9.63030293E+00  5.17411309E-01  7.76175040E+00
  5    5    5      F    9   --   9.24630919E+01  9.77061285E+00 -1.98499125E+00  7.72051394E+00
  6    6    6      F    9   --   1.22667286E+02  9.65476318E+00 -1.79496880E+00  7.76508120E+00
  7    7    7      F    9   --   8.96345479E+01  9.69438026E+00  2.86016642E+00  7.74292215E+00
  8    8    8      F    9   --   9.44332294E+01  9.68466662E+00  3.70139863E-01  7.73786893E+00
  9    9    9      F    9   --   1.16896092E+02  9.71120129E+00 -1.47291101E+00  7.76998867E+00
  10   10   10     F    9   --   9.66973227E+01  9.75591674E+00  6.88391820E+00  7.76192884E+00
  11   11   11     F    9   --   1.06043722E+02  9.69154099E+00 -3.33742456E-01  7.76239982E+00
  12   12   12     F    9   --   1.14052563E+02  9.72548222E+00 -3.32124681E+00  7.74067598E+00
  13   13   13     F    9   --   1.03986383E+02  9.64701274E+00  4.14526968E-01  7.74124725E+00
  14   14   14     F    9   --   1.06624230E+02  9.81902590E+00 -4.10539683E-01  7.73525049E+00
  15   15   15     F    9   --   1.27839131E+02  9.69381298E+00  4.16651518E-01  7.74390597E+00
  16   16   16     F    9   --   9.46588279E+01  9.61223006E+00 -4.34255881E-01  7.73683960E+00
  17   17   17     F    9   --   9.48497520E+01  9.67677702E+00  2.35612333E+00  7.74545930E+00
  18   18   18     F    9   --   8.71973676E+01  9.65917609E+00 -9.46793367E-02  7.74924556E+00
  19   19   19     F    9   --   1.10619485E+02  9.83553837E+00  5.58521340E-01  7.76156092E+00
  20   20   20     F    9   --   1.15902583E+02  9.78607081E+00  5.50229488E-01  7.76550656E+00
  21   21   21     F    9   --   1.12300588E+02  9.75818152E+00 -1.13337184E+00  7.76464904E+00
  22   22   22     F    9   --   1.20630713E+02  9.67190595E+00  3.34518925E+00  7.76062977E+00
  23   23   23     F    9   --   1.10159042E+02  9.68418732E+00 -2.64648463E-01  7.78449975E+00
  24   24   24     F    9   --   1.17419350E+02  9.82872177E+00 -1.36314483E+00  7.78877002E+00
  25   25   25     F    9   --   9.37934014E+01  9.64598597E+00  5.46348312E-01  7.74573112E+00
  26   26   26     F    9   --   1.17427706E+02  9.77733215E+00  1.15025635E+00  7.76725729E+00
  27   27   27     F    9   --   1.02614992E+02  9.74908473E+00  6.69432466E-05  7.74473749E+00
  28   28   28     F    9   --   1.27395035E+02  9.66258899E+00 -4.00615214E+00  7.73672867E+00
  29   29   29     F    9   --   1.16412509E+02  9.66350459E+00 -1.30595387E+00  7.78496005E+00
  30   30   30     F    9   --   1.07326060E+02  9.73488511E+00  5.19811200E-02  7.75178341E+00
  31   31   31     F    9   --   1.11911185E+02  9.70089170E+00  1.32618315E+00  7.75537355E+00
  32   32   32     F    9   --   9.79547833E+01  9.71154347E+00 -5.98046869E-01  7.72807389E+00
  33   33   33     K    19  --   1.42907091E+02  1.74650585E+01  3.79280284E-01  8.09880805E+00
  34   34   34     K    19  --   1.31224377E+02  1.78282030E+01 -1.69094218E-01  8.11413634E+00
  35   35   35     K    19  --   1.33951981E+02  1.76251876E+01  1.24639604E+00  8.10778598E+00
  36   36   36     K    19  --   1.27405606E+02  1.96942480E+01 -2.24356785E-02  8.11898150E+00
  37   37   37     K    19  --   1.34985523E+02  2.03137796E+01  5.38322047E-01  8.11262835E+00
  38   38   38     K    19  --   1.30167789E+02  1.78951651E+01 -1.12829590E+00  8.11820694E+00
  39   39   39     Rb   37  --   1.78155752E+02  3.44448189E+01  4.99647347E+00  8.10247445E+00
  40   40   40     Rb   37  --   1.86843382E+02  3.45632118E+01  1.95121256E+00  8.09728131E+00
  41   41   41     Rb   37  --   1.69922983E+02  3.44158618E+01 -1.29868283E+00  8.09901181E+00
  42   42   42     Rb   37  --   1.77920495E+02  4.50263779E+01 -1.30650974E+00  8.09894370E+00
  43   43   43     Rb   37  --   1.60514342E+02  3.45110993E+01  7.95117400E-01  8.10641354E+00
  44   44   44     Rb   37  --   1.83306574E+02  3.44410726E+01 -8.70505767E-02  8.09731576E+00
  45   45   45     Au   79  --   1.24264337E+02  7.15899149E+01 -1.54979391E+00  1.87271195E+01
  46   46   46     Au   79  --   1.62565538E+02  7.62105316E+01 -1.69932678E+01  1.91015650E+01
  47   47   47     Au   79  --   1.33330535E+02  7.60552749E+01 -1.55479576E+00  1.90526037E+01
  48   48   48     Au   79  --   1.33360088E+02  7.85484003E+01  3.41001551E+00  1.90367950E+01
  49   49   49     Au   79  --   1.50550510E+02  7.19267221E+01  1.16996861E+00  1.90206173E+01
  50   50   50     Au   79  --   1.49689987E+02  7.31950296E+01  2.27424725E+00  1.90599343E+01
  51   51   51     Au   79  --   1.45931523E+02  7.49359902E+01  2.94122490E+00  1.90429235E+01
  52   52   52     Hg   80  --   1.29546555E+02  7.21928642E+01  3.56312050E-01  1.91450418E+01
  53   53   53     Hg   80  --   1.34490421E+02  8.33633530E+01  5.71445953E-01  1.91417708E+01
  54   54   54     Hg   80  --   1.55588656E+02  7.56257797E+01  2.68434440E+00  1.92371207E+01
  55   55   55     Hg   80  --   1.42156984E+02  7.22404368E+01 -1.84588153E+00  1.92276988E+01
  56   56   56     Hg   80  --   1.40500936E+02  7.74831872E+01  6.38362043E-01  1.92595608E+01
  57   57   57     Hg   80  --   1.44060598E+02  8.86040939E+01  1.05456058E+01  1.93161231E+01
  58   58   58     Hg   80  --   1.37833214E+02  7.74022540E+01 -1.26618051E+00  1.92625418E+01
  59   59   59     Tl   81  --   1.06612049E+02  7.55210372E+01  5.80811468E+00  1.31315328E+01
  60   60   60     Tl   81  --   1.04516525E+02  7.74832042E+01 -2.83743459E-01  1.31217172E+01
  61   61   61     Tl   81  --   1.50640233E+02  7.93418846E+01  1.13991424E+00  1.38558370E+01
  62   62   62     Tl   81  --   1.34112634E+02  7.60600135E+01 -2.30778228E-01  1.38167615E+01
  63   63   63     Tl   81  --   2.02099505E+02  7.28489193E+01  3.27576390E-01  1.41490801E+01
  64   64   64     Tl   81  --   1.33895851E+02  8.75829688E+01 -1.01285968E+01  1.38893317E+01
------------------------------------------------------------------------------------------------
  Sum                            8.15728050E+03  2.17749456E+03 -4.37516690E-12  6.95000006E+02
```

critic2 took 12.9 s, reading the grids included, with 16 threads (Intel(R) Xeon(R) Processor @ 2.80GHz).

The error bar is the size of the change in each element's mean. It covers the settings, but neither the functional nor the choice of how to divide space.

| Element | First run (e) | Lighter settings (e) | ± |
| --- | --- | --- | --- |
| Rb | +0.901 | +0.900 | 0.001 |
| K | +0.889 | +0.888 | 0.001 |
| Tl | +1.338 | +1.339 | 0.002 |
| Hg | +0.769 | +0.773 | 0.004 |
| Au | -0.005 | -0.006 | 0.001 |
| F | -0.754 | -0.754 | 0.001 |

Hirshfeld's rule divides space otherwise. It shares the density at each point among the atoms in proportion to their free, neutral densities, and usually gives smaller charges. Here it was applied to the smooth valence density of the first run.

```
* Integrated atomic properties
# Integrable properties 1 to 4
# Id   cp   ncp   Name  Z   mult     Volume            Pop             Lap          electrons
  1    1    1      F    9   --   7.47566500E+01  9.32699297E+00 -1.71366472E+00  7.35199971E+00
  2    2    2      F    9   --   7.34823488E+01  9.29034766E+00 -1.77040256E+00  7.32265481E+00
  3    3    3      F    9   --   6.96144855E+01  9.24693756E+00 -1.88703712E+00  7.29176581E+00
  4    4    4      F    9   --   7.50739208E+01  9.29992160E+00 -1.89833781E+00  7.29253149E+00
  5    5    5      F    9   --   6.41347972E+01  9.33549502E+00 -1.84973988E+00  7.27478761E+00
  6    6    6      F    9   --   7.38904577E+01  9.25089242E+00 -1.88527259E+00  7.30262971E+00
  7    7    7      F    9   --   6.36772385E+01  9.27069605E+00 -1.81888867E+00  7.30276342E+00
  8    8    8      F    9   --   6.44052264E+01  9.25898575E+00 -1.91914457E+00  7.27841775E+00
  9    9    9      F    9   --   7.28288079E+01  9.34028078E+00 -1.81703627E+00  7.32398875E+00
  10   10   10     F    9   --   6.48245876E+01  9.30500367E+00 -1.94302921E+00  7.29016365E+00
  11   11   11     F    9   --   6.98859195E+01  9.28551726E+00 -1.77647006E+00  7.31805089E+00
  12   12   12     F    9   --   7.26663625E+01  9.26335049E+00 -1.88361744E+00  7.27867077E+00
  13   13   13     F    9   --   6.97935724E+01  9.37254425E+00 -1.71638766E+00  7.32235935E+00
  14   14   14     F    9   --   6.93639161E+01  9.25752688E+00 -1.83875660E+00  7.28443777E+00
  15   15   15     F    9   --   7.43697270E+01  9.27826716E+00 -1.90152778E+00  7.27396749E+00
  16   16   16     F    9   --   6.43867749E+01  9.20265311E+00 -1.92035806E+00  7.27530970E+00
  17   17   17     F    9   --   6.67916303E+01  9.30789454E+00 -1.81719726E+00  7.30461388E+00
  18   18   18     F    9   --   6.21433334E+01  9.22541572E+00 -1.81968700E+00  7.30981539E+00
  19   19   19     F    9   --   7.16155999E+01  9.27187036E+00 -1.82872957E+00  7.31433609E+00
  20   20   20     F    9   --   7.41393236E+01  9.37600441E+00 -1.81042679E+00  7.31382689E+00
  21   21   21     F    9   --   7.04162931E+01  9.39541130E+00 -1.95516234E+00  7.28716231E+00
  22   22   22     F    9   --   7.29966081E+01  9.28145359E+00 -1.91020426E+00  7.28486441E+00
  23   23   23     F    9   --   7.01132207E+01  9.29027473E+00 -1.85315133E+00  7.33003764E+00
  24   24   24     F    9   --   7.22913034E+01  9.29421941E+00 -1.94663671E+00  7.31016238E+00
  25   25   25     F    9   --   6.38703422E+01  9.21476057E+00 -1.90832612E+00  7.28289391E+00
  26   26   26     F    9   --   7.17418405E+01  9.31438321E+00 -1.92065990E+00  7.29921121E+00
  27   27   27     F    9   --   6.99659066E+01  9.37418212E+00 -1.70948948E+00  7.32874996E+00
  28   28   28     F    9   --   7.48682614E+01  9.32490049E+00 -1.87849600E+00  7.27350625E+00
  29   29   29     F    9   --   7.24498783E+01  9.28136018E+00 -1.93341693E+00  7.30999653E+00
  30   30   30     F    9   --   6.98443396E+01  9.32461943E+00 -1.79472348E+00  7.31396110E+00
  31   31   31     F    9   --   7.10974454E+01  9.26250422E+00 -1.86611046E+00  7.29695622E+00
  32   32   32     F    9   --   6.79272692E+01  9.25850977E+00 -1.74483735E+00  7.30706923E+00
  33   33   33     K    19  --   2.13299325E+02  1.80575339E+01  2.34152288E+00  8.65552644E+00
  34   34   34     K    19  --   2.05659333E+02  1.86341161E+01  2.61746312E+00  8.75351842E+00
  35   35   35     K    19  --   2.10668044E+02  1.94380112E+01  2.65396296E+00  8.75657112E+00
  36   36   36     K    19  --   1.92958832E+02  1.88408517E+01  2.68862976E+00  8.76301446E+00
  37   37   37     K    19  --   2.09125612E+02  1.79013315E+01  2.41638318E+00  8.68936688E+00
  38   38   38     K    19  --   1.93512249E+02  1.83708517E+01  2.64607808E+00  8.74820077E+00
  39   39   39     Rb   37  --   2.47353109E+02  3.51850864E+01  2.46361684E+00  8.66423557E+00
  40   40   40     Rb   37  --   2.55788766E+02  3.51186031E+01  2.48795799E+00  8.66877652E+00
  41   41   41     Rb   37  --   2.34841753E+02  3.51967006E+01  2.65812647E+00  8.69655799E+00
  42   42   42     Rb   37  --   2.46807087E+02  3.78138590E+01  2.52661647E+00  8.67136122E+00
  43   43   43     Rb   37  --   2.24043086E+02  3.51938469E+01  2.86772264E+00  8.75840746E+00
  44   44   44     Rb   37  --   2.49773405E+02  3.51902712E+01  2.41048700E+00  8.63989529E+00
  45   45   45     Au   79  --   1.32003443E+02  7.53364738E+01  6.14273621E-01  1.88676355E+01
  46   46   46     Au   79  --   1.45598472E+02  8.02861428E+01 -4.89020188E-01  1.89158154E+01
  47   47   47     Au   79  --   1.28700788E+02  7.79604554E+01 -2.15505684E-01  1.89627017E+01
  48   48   48     Au   79  --   1.29488927E+02  7.70849911E+01 -1.40181545E-01  1.89661567E+01
  49   49   49     Au   79  --   1.41374002E+02  7.67111338E+01 -2.75011380E-01  1.89114921E+01
  50   50   50     Au   79  --   1.39278752E+02  7.34165390E+01 -3.20737756E-01  1.89425370E+01
  51   51   51     Au   79  --   1.40769011E+02  7.94629952E+01 -2.19980951E-01  1.89482408E+01
  52   52   52     Hg   80  --   1.54019123E+02  8.72290195E+01  1.59906174E+00  1.95853113E+01
  53   53   53     Hg   80  --   1.58918996E+02  7.38452295E+01  1.65295362E+00  1.95672092E+01
  54   54   54     Hg   80  --   1.71422106E+02  7.59706885E+01  1.18037541E+00  1.95416038E+01
  55   55   55     Hg   80  --   1.56215190E+02  9.24911991E+01  1.37736313E+00  1.96211568E+01
  56   56   56     Hg   80  --   1.58340246E+02  7.30728887E+01  1.41785723E+00  1.96413693E+01
  57   57   57     Hg   80  --   1.61539609E+02  8.06745251E+01  1.15513791E+00  1.96241049E+01
  58   58   58     Hg   80  --   1.56164975E+02  8.14424059E+01  1.27971488E+00  1.96139917E+01
  59   59   59     Tl   81  --   1.82794099E+02  7.61492368E+01  4.36306220E+00  1.43228818E+01
  60   60   60     Tl   81  --   1.81304062E+02  7.68288381E+01  4.50481647E+00  1.43367141E+01
  61   61   61     Tl   81  --   2.02116216E+02  7.61333057E+01  2.93279994E+00  1.46051535E+01
  62   62   62     Tl   81  --   1.84913625E+02  8.83620252E+01  3.02165853E+00  1.46316980E+01
  63   63   63     Tl   81  --   2.31078432E+02  7.84459152E+01  2.02959873E+00  1.45895903E+01
  64   64   64     Tl   81  --   1.77982437E+02  7.71763579E+01  2.99012270E+00  1.46875391E+01
------------------------------------------------------------------------------------------------
  Sum                            8.15728050E+03  2.20040461E+03 -3.56734198E-10  6.94999997E+02
```

critic2 took 39.5 s, reading the grids included, with 16 threads (AMD EPYC).

| Element | Valence | Mean N | Hirshfeld charge (e) | Bader charge (e) |
| --- | --- | --- | --- | --- |
| Rb | 9 | 8.683 | +0.317 | +0.901 |
| K | 9 | 8.728 | +0.272 | +0.889 |
| Tl | 15 | 14.529 | +0.471 | +1.338 |
| Hg | 20 | 19.599 | +0.401 | +0.769 |
| Au | 19 | 18.931 | +0.069 | -0.005 |
| F | 7 | 7.302 | -0.302 | -0.754 |

The nominal charges are oxidation states that were assumed with the composition, and not calculated, so they need not be this structure's. Against them the mean Bader charges are Rb +0.90 for +1 (90%), K +0.89 for +1 (89%), Tl +1.34 for +1 (134%), Hg +0.77 for +1 (77%), Au 0.00 for +1 (the opposite sign) and F -0.75 for -1 (75%).

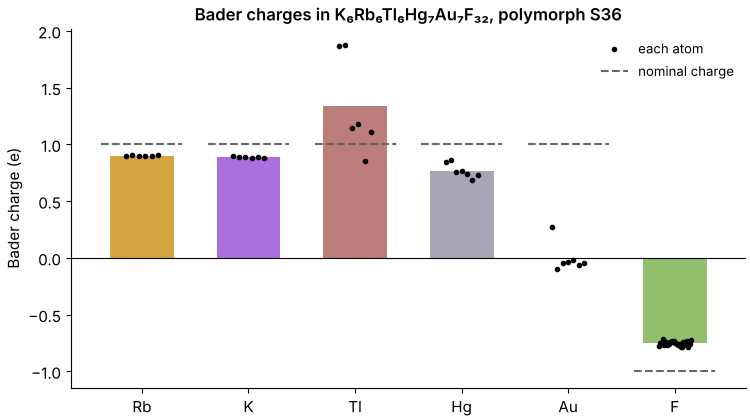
The Bader charge of each atom (dots) and each element's mean (bars), with the assumed nominal charges (dashed).

Neighbours are pairs with no third atom in the sphere that they span, and within 1.2 times either atom's nearest distance, with each distance scaled by the two covalent radii. A contact with under a fifth of the density of the densest one between the same elements is left out, as is one whose line dips twice. Along each pair's straight line the density of all electrons was interpolated, and its least value found. That lies close to the bond critical point of an unbent bond. It is low where closed shells touch, and higher where electrons are shared. Its place divides the distance into two radii.

| Pair | Distance (Å) | In the cell | Least density (e/Å³) | First radius (Å) | Second radius (Å) |
| --- | --- | --- | --- | --- | --- |
| Tl1–F28 | 2.140 | 1 | 0.585 | 1.16 | 0.98 |
| Tl1–F12 | 2.143 | 1 | 0.580 | 1.16 | 0.99 |
| Tl2–F3 | 2.158 | 1 | 0.556 | 1.17 | 0.99 |
| Tl2–F15 | 2.165 | 1 | 0.546 | 1.17 | 1.00 |
| Tl6–F17 | 2.165 | 1 | 0.544 | 1.17 | 1.00 |
| Tl2–F31 | 2.171 | 1 | 0.537 | 1.17 | 1.00 |
| Tl2–F4 | 2.182 | 1 | 0.528 | 1.18 | 1.00 |
| Tl1–F22 | 2.193 | 1 | 0.513 | 1.18 | 1.01 |
| Tl2–F26 | 2.195 | 1 | 0.510 | 1.19 | 1.01 |
| Tl4–F6 | 2.195 | 1 | 0.508 | 1.19 | 1.01 |
| Tl1–F21 | 2.198 | 1 | 0.505 | 1.19 | 1.01 |
| Tl3–F9 | 2.205 | 1 | 0.493 | 1.19 | 1.01 |
| Tl4–F20 | 2.214 | 1 | 0.484 | 1.20 | 1.02 |
| Tl2–F16 | 2.228 | 1 | 0.464 | 1.20 | 1.02 |
| Tl1–F29 | 2.240 | 1 | 0.459 | 1.21 | 1.03 |
| Tl1–F24 | 2.246 | 1 | 0.452 | 1.21 | 1.03 |
| Tl3–F5 | 2.248 | 1 | 0.443 | 1.21 | 1.03 |
| Tl6–F8 | 2.252 | 1 | 0.439 | 1.22 | 1.04 |
| Tl6–F25 | 2.365 | 1 | 0.337 | 1.28 | 1.09 |
| Tl4–F23 | 2.379 | 1 | 0.333 | 1.28 | 1.09 |
| Tl5–F14 | 2.402 | 1 | 0.310 | 1.30 | 1.10 |
| Tl4–F10 | 2.430 | 1 | 0.295 | 1.31 | 1.12 |
| Tl3–F11 | 2.516 | 1 | 0.241 | 1.36 | 1.16 |
| Hg7–F32 | 2.131 | 1 | 0.580 | 1.15 | 0.98 |
| Hg6–F2 | 2.173 | 1 | 0.526 | 1.17 | 1.00 |
| Hg5–F27 | 2.185 | 1 | 0.508 | 1.18 | 1.01 |
| Hg3–F19 | 2.192 | 1 | 0.500 | 1.18 | 1.01 |
| Hg1–F14 | 2.206 | 1 | 0.483 | 1.19 | 1.01 |
| Hg4–F30 | 2.222 | 1 | 0.470 | 1.20 | 1.02 |
| Hg1–F1 | 2.223 | 1 | 0.468 | 1.20 | 1.02 |
| Hg4–F7 | 2.233 | 1 | 0.455 | 1.21 | 1.03 |
| Hg5–F5 | 2.288 | 1 | 0.395 | 1.24 | 1.05 |
| Hg5–F11 | 2.489 | 1 | 0.257 | 1.34 | 1.14 |
| Hg2–F11 | 2.566 | 1 | 0.215 | 1.39 | 1.18 |
| Au1–F13 | 2.280 | 1 | 0.410 | 1.23 | 1.05 |
| Au1–F18 | 2.373 | 1 | 0.332 | 1.28 | 1.09 |
| Hg2–Au7 | 2.642 | 1 | 0.448 | 1.32 | 1.32 |
| Hg5–Au1 | 2.674 | 1 | 0.423 | 1.34 | 1.34 |
| Hg3–Au7 | 2.691 | 1 | 0.421 | 1.35 | 1.35 |
| Hg6–Au6 | 2.695 | 1 | 0.402 | 1.35 | 1.35 |
| Hg1–Au5 | 2.713 | 1 | 0.386 | 1.36 | 1.36 |
| Hg7–Au4 | 2.744 | 1 | 0.377 | 1.37 | 1.37 |
| Hg4–Au2 | 2.762 | 1 | 0.348 | 1.38 | 1.38 |
| Hg6–Au4 | 2.771 | 1 | 0.361 | 1.41 | 1.36 |
| Hg5–Au4 | 2.818 | 1 | 0.321 | 1.41 | 1.41 |
| Hg1–Au1 | 2.844 | 1 | 0.301 | 1.42 | 1.42 |
| Hg4–Au5 | 2.858 | 1 | 0.297 | 1.43 | 1.43 |
| Hg1–Au3 | 2.859 | 1 | 0.294 | 1.43 | 1.43 |
| Hg7–Au7 | 2.888 | 1 | 0.282 | 1.44 | 1.44 |
| Hg4–Au3 | 2.897 | 1 | 0.277 | 1.45 | 1.45 |
| Hg5–Au6 | 2.999 | 1 | 0.225 | 1.50 | 1.50 |
| Hg7–Au3 | 3.017 | 1 | 0.221 | 1.51 | 1.51 |
| Hg6–Au2 | 3.037 | 1 | 0.200 | 1.52 | 1.52 |
| Hg4–Au4 | 3.145 | 1 | 0.172 | 1.57 | 1.57 |
| Au2–Au5 | 2.676 | 1 | 0.423 | 1.34 | 1.34 |
| Au6–Au7 | 2.697 | 1 | 0.400 | 1.35 | 1.35 |
| Au2–Au3 | 2.734 | 1 | 0.377 | 1.37 | 1.37 |
| Au1–Au3 | 2.749 | 1 | 0.360 | 1.37 | 1.37 |
| Au4–Au6 | 2.754 | 1 | 0.366 | 1.38 | 1.38 |
| Au3–Au4 | 2.757 | 1 | 0.363 | 1.38 | 1.38 |
| Au3–Au5 | 2.794 | 1 | 0.342 | 1.40 | 1.40 |
| Au1–Au5 | 2.826 | 1 | 0.314 | 1.41 | 1.41 |
| Au1–Au6 | 2.827 | 1 | 0.316 | 1.44 | 1.39 |
| Au4–Au7 | 2.833 | 1 | 0.307 | 1.42 | 1.42 |
| Au1–Au4 | 2.889 | 1 | 0.282 | 1.44 | 1.44 |
| Au3–Au7 | 2.920 | 1 | 0.266 | 1.46 | 1.46 |
| Au2–Au4 | 2.921 | 1 | 0.264 | 1.46 | 1.46 |
| Au5–Au6 | 2.983 | 1 | 0.225 | 1.49 | 1.49 |
| Au3–Au6 | 3.015 | 1 | 0.220 | 1.51 | 1.51 |
| Au4–Au5 | 3.147 | 1 | 0.174 | 1.57 | 1.57 |
| Hg2–Hg3 | 2.850 | 1 | 0.301 | 1.43 | 1.43 |
| Tl3–Au2 | 2.662 | 1 | 0.434 | 1.33 | 1.33 |
| Tl4–Au6 | 2.682 | 1 | 0.423 | 1.34 | 1.34 |
| Tl6–Au2 | 2.687 | 1 | 0.419 | 1.37 | 1.32 |
| Tl6–Au3 | 3.009 | 1 | 0.228 | 1.50 | 1.50 |
| Tl4–Au7 | 3.048 | 1 | 0.218 | 1.52 | 1.52 |
| Tl6–Au5 | 3.055 | 1 | 0.194 | 1.53 | 1.53 |
| Tl3–Au5 | 3.227 | 1 | 0.161 | 1.61 | 1.61 |
| K4–F32 | 2.479 | 1 | 0.176 | 1.29 | 1.19 |
| K4–F9 | 2.498 | 1 | 0.169 | 1.30 | 1.20 |
| K2–F27 | 2.499 | 1 | 0.166 | 1.30 | 1.20 |
| K5–F3 | 2.519 | 1 | 0.159 | 1.31 | 1.21 |
| K6–F31 | 2.561 | 1 | 0.141 | 1.33 | 1.23 |
| K3–F32 | 2.564 | 1 | 0.143 | 1.33 | 1.23 |
| K2–F16 | 2.568 | 1 | 0.143 | 1.34 | 1.23 |
| K6–F7 | 2.577 | 1 | 0.135 | 1.34 | 1.24 |
| K3–F25 | 2.579 | 1 | 0.136 | 1.34 | 1.24 |
| K6–F21 | 2.579 | 1 | 0.139 | 1.34 | 1.24 |
| K4–F13 | 2.584 | 1 | 0.136 | 1.34 | 1.24 |
| K2–F23 | 2.586 | 1 | 0.137 | 1.34 | 1.24 |
| K3–F12 | 2.588 | 1 | 0.135 | 1.35 | 1.24 |
| K3–F9 | 2.611 | 1 | 0.128 | 1.36 | 1.25 |
| K6–F32 | 2.612 | 1 | 0.127 | 1.36 | 1.25 |
| K5–F26 | 2.613 | 1 | 0.131 | 1.36 | 1.25 |
| K5–F31 | 2.613 | 1 | 0.130 | 1.36 | 1.25 |
| K1–F3 | 2.617 | 1 | 0.124 | 1.36 | 1.26 |
| K4–F22 | 2.617 | 1 | 0.128 | 1.36 | 1.26 |
| K6–F13 | 2.631 | 1 | 0.123 | 1.37 | 1.26 |
| K3–F1 | 2.638 | 1 | 0.119 | 1.37 | 1.27 |
| K2–F4 | 2.643 | 1 | 0.121 | 1.37 | 1.27 |
| K6–F14 | 2.645 | 1 | 0.119 | 1.38 | 1.27 |
| K5–F28 | 2.695 | 1 | 0.101 | 1.40 | 1.29 |
| K1–F31 | 2.710 | 1 | 0.101 | 1.41 | 1.30 |
| K4–F18 | 2.724 | 1 | 0.098 | 1.42 | 1.31 |
| K5–F19 | 2.731 | 1 | 0.094 | 1.42 | 1.31 |
| K1–F22 | 2.754 | 1 | 0.091 | 1.43 | 1.32 |
| K1–F28 | 2.799 | 1 | 0.083 | 1.43 | 1.37 |
| K2–F19 | 2.809 | 1 | 0.083 | 1.46 | 1.35 |
| K1–F21 | 2.817 | 1 | 0.081 | 1.44 | 1.38 |
| K2–F26 | 2.876 | 1 | 0.071 | 1.47 | 1.41 |
| K1–F24 | 2.891 | 1 | 0.069 | 1.47 | 1.42 |
| K4–F12 | 2.935 | 1 | 0.061 | 1.50 | 1.44 |
| K3–F21 | 2.936 | 1 | 0.060 | 1.50 | 1.44 |
| K5–F15 | 2.939 | 1 | 0.061 | 1.50 | 1.44 |
| K2–F20 | 2.973 | 1 | 0.054 | 1.55 | 1.43 |
| K1–F6 | 3.004 | 1 | 0.049 | 1.56 | 1.44 |
| K4–F11 | 3.037 | 1 | 0.049 | 1.55 | 1.49 |
| K3–F11 | 3.164 | 1 | 0.036 | 1.61 | 1.55 |
| Rb1–F2 | 2.640 | 1 | 0.158 | 1.43 | 1.21 |
| Rb5–F8 | 2.675 | 1 | 0.144 | 1.44 | 1.23 |
| Rb3–F3 | 2.686 | 1 | 0.144 | 1.45 | 1.24 |
| Rb5–F19 | 2.686 | 1 | 0.145 | 1.45 | 1.24 |
| Rb2–F1 | 2.709 | 1 | 0.136 | 1.46 | 1.25 |
| Rb4–F1 | 2.724 | 1 | 0.133 | 1.47 | 1.25 |
| Rb2–F4 | 2.748 | 1 | 0.122 | 1.48 | 1.26 |
| Rb4–F30 | 2.750 | 1 | 0.121 | 1.49 | 1.26 |
| Rb6–F16 | 2.756 | 1 | 0.121 | 1.49 | 1.27 |
| Rb3–F8 | 2.766 | 1 | 0.117 | 1.49 | 1.27 |
| Rb5–F2 | 2.774 | 1 | 0.119 | 1.50 | 1.28 |
| Rb5–F26 | 2.779 | 1 | 0.111 | 1.50 | 1.28 |
| Rb4–F12 | 2.790 | 1 | 0.112 | 1.51 | 1.28 |
| Rb4–F9 | 2.790 | 1 | 0.110 | 1.51 | 1.28 |
| Rb3–F2 | 2.809 | 1 | 0.108 | 1.52 | 1.29 |
| Rb6–F15 | 2.809 | 1 | 0.108 | 1.52 | 1.29 |
| Rb5–F27 | 2.810 | 1 | 0.107 | 1.52 | 1.29 |
| Rb1–F24 | 2.817 | 1 | 0.109 | 1.52 | 1.30 |
| Rb2–F29 | 2.820 | 1 | 0.107 | 1.52 | 1.30 |
| Rb6–F23 | 2.829 | 1 | 0.104 | 1.53 | 1.30 |
| Rb3–F10 | 2.830 | 1 | 0.102 | 1.53 | 1.30 |
| Rb1–F20 | 2.835 | 1 | 0.101 | 1.53 | 1.30 |
| Rb1–F28 | 2.842 | 1 | 0.102 | 1.53 | 1.31 |
| Rb6–F29 | 2.850 | 1 | 0.097 | 1.54 | 1.31 |
| Rb4–F21 | 2.853 | 1 | 0.098 | 1.54 | 1.31 |
| Rb1–F6 | 2.859 | 1 | 0.098 | 1.54 | 1.32 |
| Rb3–F6 | 2.865 | 1 | 0.096 | 1.55 | 1.32 |
| Rb4–F24 | 2.867 | 1 | 0.098 | 1.55 | 1.32 |
| Rb6–F6 | 2.881 | 1 | 0.094 | 1.53 | 1.35 |
| Rb2–F30 | 2.889 | 1 | 0.092 | 1.56 | 1.33 |
| Rb5–F17 | 2.890 | 1 | 0.087 | 1.56 | 1.33 |
| Rb1–F29 | 2.896 | 1 | 0.093 | 1.53 | 1.36 |
| Rb6–F24 | 2.919 | 1 | 0.084 | 1.58 | 1.34 |
| Rb2–F7 | 2.928 | 1 | 0.084 | 1.58 | 1.35 |
| Rb3–F17 | 2.932 | 1 | 0.083 | 1.58 | 1.35 |
| Rb5–F5 | 2.976 | 1 | 0.074 | 1.61 | 1.37 |
| Rb3–F26 | 2.982 | 1 | 0.075 | 1.61 | 1.37 |
| Rb1–F23 | 2.983 | 1 | 0.076 | 1.61 | 1.37 |
| Rb3–F19 | 3.029 | 1 | 0.069 | 1.61 | 1.42 |
| Rb6–F20 | 3.062 | 1 | 0.063 | 1.62 | 1.44 |
| Rb5–F10 | 3.071 | 1 | 0.061 | 1.66 | 1.41 |
| Rb4–F29 | 3.170 | 1 | 0.051 | 1.68 | 1.49 |
| Rb2–F14 | 3.173 | 1 | 0.048 | 1.68 | 1.49 |
| Rb2–F12 | 3.246 | 1 | 0.042 | 1.72 | 1.53 |
| Rb6–F4 | 3.267 | 1 | 0.042 | 1.73 | 1.54 |
| Rb1–Tl1 | 3.520 | 1 | 0.052 | 1.72 | 1.80 |
| Rb2–Tl5 | 3.748 | 1 | 0.036 | 1.80 | 1.95 |
| K5–Tl5 | 3.607 | 1 | 0.039 | 1.62 | 1.98 |
| K6–Tl5 | 3.653 | 1 | 0.035 | 1.64 | 2.01 |
| Rb3–Rb5 | 3.678 | 1 | 0.028 | 1.84 | 1.84 |
| Rb4–Rb6 | 3.926 | 1 | 0.017 | 1.96 | 1.96 |
| Rb1–Rb6 | 3.928 | 1 | 0.017 | 1.96 | 1.96 |
| Rb1–Rb6 | 3.941 | 1 | 0.018 | 1.97 | 1.97 |
| K3–Rb4 | 3.542 | 1 | 0.027 | 1.70 | 1.84 |
| K2–Rb1 | 3.679 | 1 | 0.020 | 1.77 | 1.91 |
| K2–Rb5 | 3.756 | 1 | 0.021 | 1.80 | 1.95 |
| K1–Rb4 | 3.827 | 1 | 0.016 | 1.84 | 1.99 |
| K1–Rb6 | 3.905 | 1 | 0.013 | 1.87 | 2.03 |
| K4–K6 | 3.599 | 1 | 0.018 | 1.80 | 1.80 |
| K2–K5 | 3.778 | 1 | 0.016 | 1.89 | 1.89 |

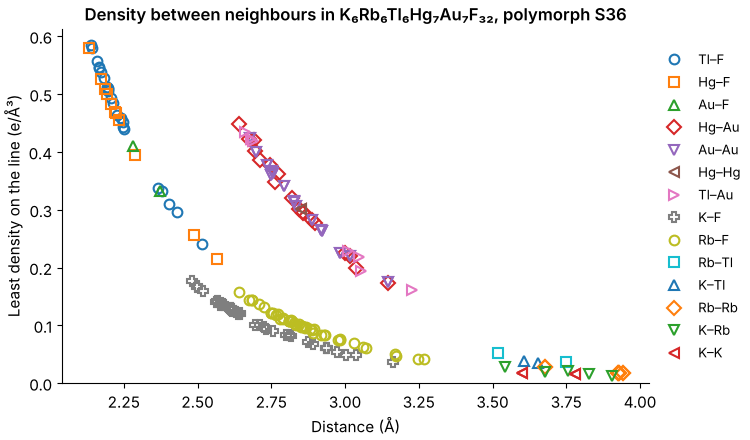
The least electron density on the straight line between each pair of neighbours, against their distance.

This is the density in e/Å³ along the densest contact of each pair of elements, against the share of the way from the first atom to the second.

| Share | Tl–F, 2.14 Å | Hg–F, 2.13 Å | Au–F, 2.28 Å | Hg–Au, 2.64 Å | Au–Au, 2.68 Å | Hg–Hg, 2.85 Å | Tl–Au, 2.66 Å | K–F, 2.48 Å | Rb–F, 2.64 Å | Rb–Tl, 3.52 Å | K–Tl, 3.61 Å | Rb–Rb, 3.68 Å | K–Rb, 3.54 Å | K–K, 3.60 Å |
| --- | --- | --- | --- | --- | --- | --- | --- | --- | --- | --- | --- | --- | --- | --- |
| 0.15 | 57.1 | 59.8 | 45.4 | 25.7 | 24.2 | 20.4 | 25.7 | 5.67 | 13.9 | 4.05 | 3.44 | 3.56 | 3.53 | 3.45 |
| 0.20 | 21.1 | 20.9 | 16.6 | 11.2 | 10.1 | 8.77 | 11.2 | 3.85 | 4.05 | 2 | 1.74 | 1.79 | 1.83 | 1.75 |
| 0.25 | 11.3 | 11 | 8.54 | 5.02 | 4.6 | 3.7 | 4.87 | 2.62 | 2.31 | 1.02 | 0.723 | 0.876 | 0.775 | 0.731 |
| 0.30 | 5.8 | 5.73 | 4.33 | 2.28 | 2.15 | 1.63 | 2.17 | 1.54 | 1.44 | 0.477 | 0.282 | 0.389 | 0.306 | 0.285 |
| 0.35 | 2.94 | 2.91 | 2.19 | 1.15 | 1.11 | 0.81 | 1.09 | 0.838 | 0.838 | 0.214 | 0.113 | 0.166 | 0.121 | 0.112 |
| 0.40 | 1.54 | 1.53 | 1.15 | 0.686 | 0.667 | 0.471 | 0.662 | 0.449 | 0.471 | 0.102 | 0.0533 | 0.0725 | 0.0523 | 0.0466 |
| 0.45 | 0.903 | 0.897 | 0.657 | 0.497 | 0.478 | 0.335 | 0.486 | 0.256 | 0.269 | 0.0599 | 0.0389 | 0.0368 | 0.03 | 0.0239 |
| 0.50 | 0.639 | 0.634 | 0.452 | 0.448 | 0.423 | 0.301 | 0.434 | 0.182 | 0.176 | 0.0522 | 0.0471 | 0.0281 | 0.0285 | 0.0184 |
| 0.55 | 0.588 | 0.584 | 0.413 | 0.502 | 0.465 | 0.34 | 0.478 | 0.191 | 0.161 | 0.0668 | 0.076 | 0.0375 | 0.0443 | 0.0237 |
| 0.60 | 0.703 | 0.706 | 0.505 | 0.698 | 0.642 | 0.479 | 0.66 | 0.28 | 0.217 | 0.11 | 0.137 | 0.0741 | 0.0911 | 0.0463 |
| 0.65 | 1.03 | 1.04 | 0.766 | 1.17 | 1.09 | 0.817 | 1.11 | 0.486 | 0.37 | 0.216 | 0.262 | 0.169 | 0.205 | 0.111 |
| 0.70 | 1.68 | 1.7 | 1.32 | 2.29 | 2.15 | 1.63 | 2.19 | 0.928 | 0.713 | 0.495 | 0.541 | 0.395 | 0.465 | 0.284 |
| 0.75 | 2.87 | 2.9 | 2.39 | 4.88 | 4.66 | 3.69 | 4.75 | 1.84 | 1.47 | 1.3 | 1.26 | 0.887 | 1.01 | 0.728 |
| 0.80 | 4.96 | 5.01 | 4.38 | 10.6 | 10.3 | 8.76 | 10.4 | 3.66 | 3.05 | 3.86 | 3.48 | 1.81 | 1.97 | 1.74 |
| 0.85 | 8.2 | 8.26 | 7.73 | 25.4 | 24.4 | 20.4 | 24.9 | 7.05 | 6.22 | 11.6 | 10.6 | 3.58 | 3.98 | 3.44 |

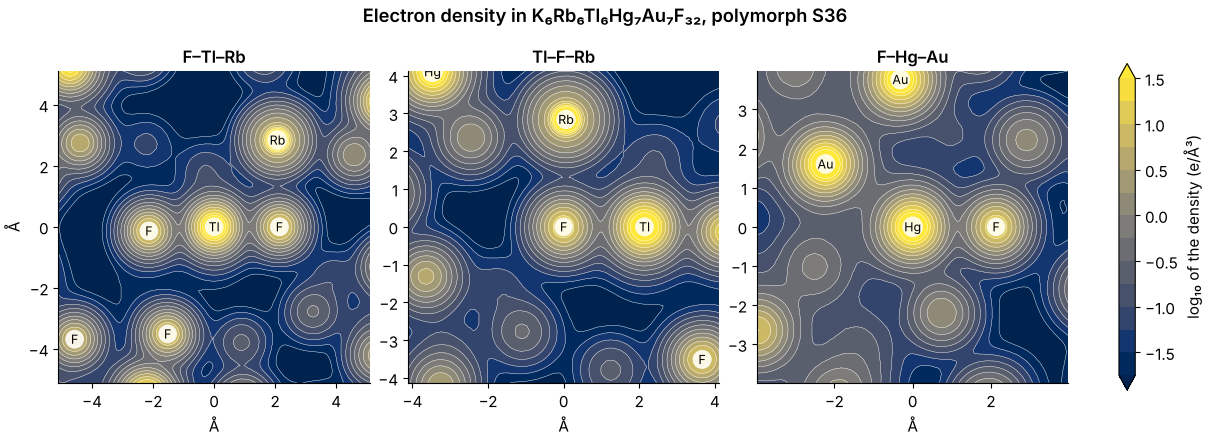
The density of all electrons in planes through F–Tl–Rb, Tl–F–Rb and F–Hg–Au, with contours a quarter of a decade apart. Atoms within 0.35 Å of a plane are labelled.

The electron localisation function, ELF, is near 1 where electrons pair, 0.5 in a uniform gas, and near 0 between closed shells. It was found from the smooth valence orbitals on a grid of 42×70×100 points, so it is only qualitative near a nucleus, and means nothing inside the cores. These are its values along the same lines.

| Share | Tl–F | Hg–F | Au–F | Hg–Au | Au–Au | Hg–Hg | Tl–Au | K–F | Rb–F | Rb–Tl | K–Tl | Rb–Rb | K–Rb | K–K |
| --- | --- | --- | --- | --- | --- | --- | --- | --- | --- | --- | --- | --- | --- | --- |
| 0.25 | 0.20 | 0.60 | 0.62 | 0.52 | 0.55 | 0.52 | 0.16 | 0.87 | 0.89 | 0.88 | 0.83 | 0.88 | 0.83 | 0.83 |
| 0.30 | 0.15 | 0.55 | 0.57 | 0.43 | 0.46 | 0.42 | 0.27 | 0.86 | 0.89 | 0.79 | 0.65 | 0.79 | 0.68 | 0.68 |
| 0.35 | 0.20 | 0.46 | 0.47 | 0.34 | 0.37 | 0.33 | 0.38 | 0.79 | 0.84 | 0.51 | 0.25 | 0.57 | 0.31 | 0.34 |
| 0.40 | 0.26 | 0.34 | 0.33 | 0.28 | 0.31 | 0.26 | 0.38 | 0.52 | 0.67 | 0.13 | 0.03 | 0.18 | 0.05 | 0.07 |
| 0.45 | 0.26 | 0.21 | 0.19 | 0.27 | 0.29 | 0.23 | 0.33 | 0.16 | 0.31 | 0.03 | 0.02 | 0.02 | 0.01 | 0.01 |
| 0.50 | 0.20 | 0.14 | 0.11 | 0.28 | 0.28 | 0.23 | 0.29 | 0.04 | 0.08 | 0.02 | 0.07 | 0.01 | 0.01 | 0.00 |
| 0.55 | 0.20 | 0.17 | 0.12 | 0.28 | 0.25 | 0.25 | 0.26 | 0.06 | 0.05 | 0.04 | 0.29 | 0.02 | 0.04 | 0.01 |
| 0.60 | 0.37 | 0.35 | 0.28 | 0.29 | 0.27 | 0.28 | 0.26 | 0.25 | 0.16 | 0.09 | 0.46 | 0.19 | 0.26 | 0.07 |
| 0.65 | 0.61 | 0.61 | 0.56 | 0.36 | 0.34 | 0.33 | 0.33 | 0.59 | 0.47 | 0.17 | 0.46 | 0.58 | 0.62 | 0.35 |
| 0.70 | 0.76 | 0.77 | 0.76 | 0.46 | 0.45 | 0.42 | 0.45 | 0.79 | 0.73 | 0.28 | 0.46 | 0.80 | 0.81 | 0.67 |
| 0.75 | 0.79 | 0.80 | 0.81 | 0.56 | 0.56 | 0.51 | 0.56 | 0.84 | 0.83 | 0.28 | 0.39 | 0.88 | 0.89 | 0.83 |

| Pair | Mean ELF where the density is least |
| --- | --- |
| Tl–F | 0.15 |
| Hg–F | 0.12 |
| Au–F | 0.11 |
| Hg–Au | 0.22 |
| Au–Au | 0.21 |
| Hg–Hg | 0.23 |
| Tl–Au | 0.23 |
| K–F | 0.03 |
| Rb–F | 0.03 |
| Rb–Tl | 0.02 |
| K–Tl | 0.02 |
| Rb–Rb | 0.01 |
| K–Rb | 0.00 |
| K–K | 0.00 |

Its maxima above 0.6 that lie over 0.45 Å from every nucleus mark bonding pairs, lone pairs, or the closed outer shell of an anion or a cation. One this close to a heavy atom can lie inside its core. In a void with almost no density the function is unreliable. Those over 0.5 Å beyond the nearest atom's covalent radius aren't listed. This is the highest beside each site.

| Nearest site | ELF | Fractional position | Distance (Å) | Next nearest | Its distance (Å) |
| --- | --- | --- | --- | --- | --- |
| Rb2 | 0.90 | 0.595 0.343 0.620 | 0.78 | F1 | 2.49 |
| Rb1 | 0.90 | 0.429 0.529 0.850 | 0.75 | F2 | 2.40 |
| Rb4 | 0.90 | 0.024 0.543 0.510 | 0.79 | F30 | 2.33 |
| Rb3 | 0.90 | 0.929 0.700 0.990 | 0.78 | F10 | 2.26 |
| Rb5 | 0.90 | 0.429 0.871 0.030 | 0.74 | F27 | 2.17 |
| Rb6 | 0.90 | 0.976 0.329 0.810 | 0.79 | F23 | 2.22 |
| K3 | 0.88 | 0.690 0.771 0.390 | 0.68 | F32 | 2.20 |
| K4 | 0.88 | 0.190 0.900 0.400 | 0.70 | F13 | 2.38 |
| K5 | 0.88 | 0.333 0.900 0.820 | 0.71 | F28 | 2.38 |
| K2 | 0.88 | 0.500 0.114 0.940 | 0.64 | F16 | 2.15 |
| K1 | 0.88 | 0.881 0.786 0.700 | 0.66 | F22 | 2.26 |
| K6 | 0.88 | 0.714 0.029 0.500 | 0.68 | F13 | 2.13 |
| F25 | 0.85 | 0.786 0.743 0.290 | 0.57 | K3 | 2.01 |
| F16 | 0.85 | 0.857 0.171 0.880 | 0.55 | Rb6 | 2.30 |
| F32 | 0.85 | 0.595 0.900 0.430 | 0.57 | K3 | 2.15 |
| F14 | 0.85 | 0.833 0.143 0.560 | 0.53 | K6 | 2.12 |
| F5 | 0.85 | 0.143 0.900 0.140 | 0.54 | Tl3 | 2.47 |
| F28 | 0.85 | 0.405 0.786 0.740 | 0.54 | K5 | 2.26 |
| F10 | 0.85 | 0.667 0.629 0.020 | 0.56 | Rb3 | 2.46 |
| F12 | 0.85 | 0.429 0.643 0.500 | 0.54 | K3 | 2.06 |
| F22 | 0.85 | 0.119 0.829 0.640 | 0.56 | K1 | 2.34 |
| F8 | 0.85 | 0.643 0.814 0.080 | 0.56 | Rb5 | 2.12 |
| F19 | 0.85 | 0.119 0.014 0.910 | 0.56 | Hg3 | 2.35 |
| F13 | 0.85 | 0.905 0.986 0.360 | 0.54 | Au1 | 2.40 |
| F2 | 0.85 | 0.333 0.600 0.940 | 0.55 | Rb1 | 2.11 |
| F15 | 0.85 | 0.024 0.214 0.730 | 0.57 | Rb6 | 2.28 |
| F4 | 0.85 | 0.524 0.200 0.740 | 0.54 | Rb2 | 2.33 |
| F3 | 0.85 | 0.071 0.900 0.770 | 0.53 | K5 | 2.12 |
| F27 | 0.85 | 0.429 0.986 0.080 | 0.53 | Rb5 | 2.30 |
| F31 | 0.85 | 0.738 0.986 0.670 | 0.55 | K6 | 2.19 |
| F21 | 0.85 | 0.690 0.800 0.560 | 0.56 | K6 | 2.06 |
| F24 | 0.85 | 0.190 0.529 0.730 | 0.55 | Rb1 | 2.30 |
| F6 | 0.85 | 0.881 0.586 0.900 | 0.57 | Tl4 | 2.30 |
| F20 | 0.85 | 0.595 0.329 0.980 | 0.52 | Tl4 | 2.35 |
| F26 | 0.85 | 0.595 0.957 0.910 | 0.53 | Tl2 | 2.37 |
| F17 | 0.85 | 0.048 0.686 0.090 | 0.55 | Tl6 | 2.29 |
| F7 | 0.85 | 0.524 0.229 0.510 | 0.57 | Rb2 | 2.38 |
| F1 | 0.85 | 0.667 0.486 0.460 | 0.55 | Hg1 | 2.37 |
| F9 | 0.85 | 0.976 0.757 0.390 | 0.56 | K3 | 2.25 |
| F11 | 0.85 | 0.429 0.886 0.300 | 0.53 | F32 | 2.56 |
| F29 | 0.85 | 0.619 0.486 0.670 | 0.55 | Rb2 | 2.34 |
| F30 | 0.85 | 0.119 0.386 0.510 | 0.59 | Rb4 | 2.25 |
| F23 | 0.85 | 0.071 0.300 0.900 | 0.56 | Rb6 | 2.29 |
| F18 | 0.85 | 0.286 0.100 0.410 | 0.54 | Hg7 | 2.32 |
| Au1 | 0.64 | 0.024 0.229 0.300 | 0.50 | Au3 | 2.37 |
| Au7 | 0.64 | 0.738 0.171 0.180 | 0.48 | Hg7 | 2.44 |
| Au2 | 0.64 | 0.476 0.514 0.220 | 0.53 | Tl6 | 2.36 |
| Au3 | 0.64 | 0.714 0.300 0.270 | 0.51 | Au4 | 2.50 |
| Au6 | 0.63 | 0.048 0.314 0.170 | 0.51 | Au1 | 2.35 |
| Au4 | 0.63 | 0.429 0.286 0.240 | 0.51 | Au3 | 2.39 |
| Au5 | 0.63 | 0.095 0.471 0.300 | 0.51 | Au2 | 2.38 |
| Hg3 | 0.61 | 0.000 0.071 0.010 | 0.50 | F19 | 1.74 |
| Hg5 | 0.61 | 0.286 0.086 0.160 | 0.51 | F27 | 1.75 |
| Hg1 | 0.61 | 0.833 0.343 0.440 | 0.46 | F1 | 1.76 |
| Hg7 | 0.61 | 0.548 0.057 0.350 | 0.49 | F32 | 1.68 |
| Hg4 | 0.61 | 0.333 0.343 0.420 | 0.49 | F30 | 1.74 |
| Hg6 | 0.61 | 0.333 0.514 0.060 | 0.49 | F2 | 1.75 |
| Hg2 | 0.61 | 0.738 0.914 0.150 | 0.53 | F8 | 1.73 |

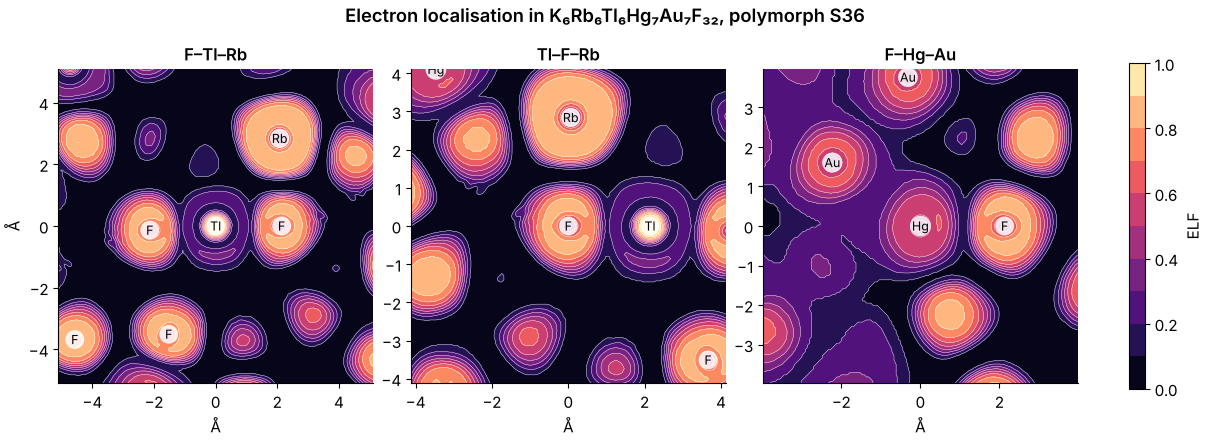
The electron localisation function of the valence electrons in planes through F–Tl–Rb, Tl–F–Rb and F–Hg–Au. Atoms within 0.35 Å of a plane are labelled, and values inside their cores mean nothing. Any specks or ragged edges where the density is low are numerical noise.

VASP averages an electron's electrostatic energy in the smooth density over a small sphere round each nucleus. Between atoms of one element, a lower energy tends to bind the core electrons more tightly. It isn't a core level, which also feels exchange and correlation, and the true shape of the atom's own shells inside its sphere. So calculated core levels can split by more or less. These are VASP's values in eV, with the atoms in order of atomic number.

```
 average (electrostatic) potential at core
       1-118.6006       2-118.8029       3-119.2225       4-119.1583       5-119.7872
       6-119.0934       7-119.3556       8-119.7300       9-118.9703      10-119.5461
      11-119.2723      12-119.1877      13-119.0176      14-119.0895      15-119.3508
      16-119.3190      17-119.4198      18-119.2224      19-118.9391      20-119.2534
      21-119.0953      22-119.0431      23-119.0418      24-119.0662      25-119.7255
      26-118.9579      27-119.1237      28-119.1469      29-118.9697      30-119.1596
      31-119.0263      32-119.0332      33 -82.8654      34 -82.5731      35 -82.3983
      36 -82.4393      37 -82.5825      38 -82.4157      39 -57.5638      40 -57.5729
      41 -57.3820      42 -57.4427      43 -57.2397      44 -57.7323      45 -97.1995
      46 -98.0154      47 -97.8754      48 -97.9663      49 -97.6066      50 -97.7290
      51 -97.7792      52 -98.1061      53 -98.1207      54 -98.1338      55 -98.4217
      56 -98.3836      57 -98.2665      58 -98.4404      59 -56.0515      60 -56.0751
      61 -56.3668      62 -56.3852      63 -55.5603      64 -56.5360
```

| Site | Energy at the core (eV) | Below the element's mean (eV) | Madelung potential of the Bader charges (V) | Of the nominal charges (V) |
| --- | --- | --- | --- | --- |
| K1 | -82.865 | +0.32 | -9.54 | -24.96 |
| K2 | -82.573 | +0.03 | -8.94 | -15.20 |
| K3 | -82.398 | -0.15 | -9.07 | -10.61 |
| K4 | -82.439 | -0.11 | -9.37 | -12.34 |
| K5 | -82.582 | +0.04 | -9.56 | -24.64 |
| K6 | -82.416 | -0.13 | -9.83 | -17.69 |
| Rb1 | -57.564 | +0.07 | -8.77 | -18.69 |
| Rb2 | -57.573 | +0.08 | -9.16 | -19.49 |
| Rb3 | -57.382 | -0.11 | -9.28 | -15.97 |
| Rb4 | -57.443 | -0.05 | -8.94 | -17.78 |
| Rb5 | -57.240 | -0.25 | -9.08 | -10.74 |
| Rb6 | -57.732 | +0.24 | -9.03 | -21.24 |
| Tl1 | -56.051 | -0.11 | -18.63 | -28.41 |
| Tl2 | -56.075 | -0.09 | -19.07 | -29.45 |
| Tl3 | -56.367 | +0.20 | -9.83 | -1.11 |
| Tl4 | -56.385 | +0.22 | -9.54 | -2.66 |
| Tl5 | -55.560 | -0.60 | -9.27 | -18.77 |
| Tl6 | -56.536 | +0.37 | -8.33 | +4.73 |
| Hg1 | -98.106 | -0.16 | -7.84 | -0.73 |
| Hg2 | -98.121 | -0.15 | -7.31 | -0.35 |
| Hg3 | -98.134 | -0.13 | -6.65 | -6.02 |
| Hg4 | -98.422 | +0.15 | -5.73 | +5.89 |
| Hg5 | -98.384 | +0.12 | -4.86 | +8.09 |
| Hg6 | -98.266 | 0.00 | -5.03 | +5.35 |
| Hg7 | -98.440 | +0.17 | -5.33 | +6.82 |
| Au1 | -97.200 | -0.54 | +0.02 | +15.44 |
| Au2 | -98.015 | +0.28 | +5.34 | +16.93 |
| Au3 | -97.875 | +0.14 | +5.17 | +23.03 |
| Au4 | -97.966 | +0.23 | +5.20 | +23.95 |
| Au5 | -97.607 | -0.13 | +4.18 | +18.52 |
| Au6 | -97.729 | -0.01 | +5.29 | +20.16 |
| Au7 | -97.779 | +0.04 | +5.15 | +17.82 |
| F1 | -118.601 | -0.58 | +6.45 | +8.00 |
| F2 | -118.803 | -0.38 | +5.46 | +5.84 |
| F3 | -119.222 | +0.04 | +6.60 | -7.07 |
| F4 | -119.158 | -0.02 | +6.59 | -5.93 |
| F5 | -119.787 | +0.61 | +6.80 | +15.59 |
| F6 | -119.093 | -0.09 | +5.92 | +0.63 |
| F7 | -119.356 | +0.18 | +6.05 | +10.23 |
| F8 | -119.730 | +0.55 | +6.49 | +11.20 |
| F9 | -118.970 | -0.21 | +6.84 | +9.71 |
| F10 | -119.546 | +0.37 | +7.59 | +14.76 |
| F11 | -119.272 | +0.09 | +7.02 | +15.77 |
| F12 | -119.188 | +0.01 | +6.84 | -0.26 |
| F13 | -119.018 | -0.16 | +6.06 | +15.68 |
| F14 | -119.090 | -0.09 | +4.47 | +0.56 |
| F15 | -119.351 | +0.17 | +6.18 | -6.57 |
| F16 | -119.319 | +0.14 | +6.18 | -1.62 |
| F17 | -119.420 | +0.24 | +7.53 | +17.73 |
| F18 | -119.222 | +0.04 | +6.31 | +15.74 |
| F19 | -118.939 | -0.24 | +5.52 | +1.30 |
| F20 | -119.253 | +0.07 | +7.11 | +9.02 |
| F21 | -119.095 | -0.08 | +6.77 | -3.80 |
| F22 | -119.043 | -0.14 | +6.60 | -5.13 |
| F23 | -119.042 | -0.14 | +7.25 | +6.53 |
| F24 | -119.066 | -0.11 | +7.01 | -5.79 |
| F25 | -119.725 | +0.55 | +7.16 | +15.49 |
| F26 | -118.958 | -0.22 | +6.40 | -3.77 |
| F27 | -119.124 | -0.06 | +7.14 | +14.65 |
| F28 | -119.147 | -0.03 | +6.13 | -7.66 |
| F29 | -118.970 | -0.21 | +6.85 | -5.82 |
| F30 | -119.160 | -0.02 | +5.56 | +6.14 |
| F31 | -119.026 | -0.15 | +6.49 | -7.28 |
| F32 | -119.033 | -0.15 | +5.56 | +7.90 |

The Madelung potentials are Ewald sums over point charges at the other nuclei. A higher one binds electrons more tightly, but it leaves out the atom's own charge and the shapes of its neighbours, so it need not follow small shifts. Their energy, E = ½ Σ qV, is -3.12 eV per atom with the Bader charges and -2.12 with the nominal ones.

## Thermal expansion and heat capacity of polymorph S36

The phonons here are calculated in the learned interatomic potential that was used for the structure search.

A harmonic crystal doesn't expand. A real one does because its frequencies change with strain, so that straining it can lower the phonons' free energy at the cost of some elastic energy. Two routes are taken. The first expands to first order about the static structure, which gives every direction. The second finds the least of the free energy over several volumes, which also gives the bulk modulus against temperature, but it keeps the static shape of the cell at each volume. Neither includes the change of frequency that the phonons' own amplitudes bring.

### Polymorph S36

The structure (P1, 64 atoms) was taken from DFT and relaxed again in the learned potential, since phonons need a structure at rest in the forces that are used. Its volume went from 18.887 to 19.171 Å³ per atom, a change of 1.5%, and the furthest that an atom moved within the cell was 1.038 Å. The conventional cell is then a = 7.059, b = 11.121 and c = 16.563 Å, with α = 73.2°, β = 81.4° and γ = 83.2°.

The force constants come from moving each of the 64 atoms of the primitive cell by ±0.02 Å along three axes, in a supercell of 1920 atoms whose shortest repeat is 36.2 Å. On a mesh of 10×6×4 wave vectors, which avoids Γ, the frequencies reach 14.30 THz and average 4.86 THz. The lowest is 0.14 THz, so none is imaginary.

The mesh's modes are spread as follows, per atom of the crystal. Each mode is divided among the elements by their shares of its kinetic energy.

| Frequency (THz) | All | F | K | Rb | Au | Hg | Tl |
| --- | --- | --- | --- | --- | --- | --- | --- |
| 0.00 to 0.48 | 0.0134 | 0.0014 | 0.0006 | 0.0011 | 0.0036 | 0.0038 | 0.0029 |
| 0.48 to 0.95 | 0.1301 | 0.0149 | 0.0064 | 0.0097 | 0.0254 | 0.0446 | 0.0290 |
| 0.95 to 1.43 | 0.2385 | 0.0279 | 0.0115 | 0.0298 | 0.0420 | 0.0664 | 0.0609 |
| 1.43 to 1.91 | 0.2491 | 0.0316 | 0.0177 | 0.0448 | 0.0437 | 0.0565 | 0.0547 |
| 1.91 to 2.38 | 0.2302 | 0.0343 | 0.0294 | 0.0484 | 0.0454 | 0.0372 | 0.0356 |
| 2.38 to 2.86 | 0.1871 | 0.0376 | 0.0263 | 0.0516 | 0.0281 | 0.0261 | 0.0174 |
| 2.86 to 3.34 | 0.1884 | 0.0579 | 0.0251 | 0.0443 | 0.0300 | 0.0179 | 0.0130 |
| 3.34 to 3.81 | 0.1685 | 0.0687 | 0.0283 | 0.0191 | 0.0245 | 0.0158 | 0.0120 |
| 3.81 to 4.29 | 0.1625 | 0.0810 | 0.0287 | 0.0113 | 0.0201 | 0.0131 | 0.0084 |
| 4.29 to 4.77 | 0.1417 | 0.0712 | 0.0241 | 0.0065 | 0.0230 | 0.0110 | 0.0057 |
| 4.77 to 5.24 | 0.1708 | 0.1093 | 0.0223 | 0.0053 | 0.0193 | 0.0095 | 0.0051 |
| 5.24 to 5.72 | 0.1335 | 0.0842 | 0.0173 | 0.0028 | 0.0192 | 0.0051 | 0.0049 |
| 5.72 to 6.20 | 0.1151 | 0.0947 | 0.0109 | 0.0020 | 0.0012 | 0.0021 | 0.0041 |
| 6.20 to 6.67 | 0.1156 | 0.0977 | 0.0103 | 0.0017 | 0.0006 | 0.0022 | 0.0032 |
| 6.67 to 7.15 | 0.1068 | 0.0925 | 0.0076 | 0.0012 | 0.0004 | 0.0023 | 0.0029 |
| 7.15 to 7.63 | 0.0820 | 0.0709 | 0.0077 | 0.0007 | 0.0002 | 0.0012 | 0.0014 |
| 7.63 to 8.10 | 0.0543 | 0.0479 | 0.0039 | 0.0004 | 0.0003 | 0.0011 | 0.0008 |
| 8.10 to 8.58 | 0.0210 | 0.0195 | 0.0004 | 0.0001 | 0.0001 | 0.0004 | 0.0005 |
| 8.58 to 9.06 | 0.0570 | 0.0540 | 0.0005 | 0.0001 | 0.0002 | 0.0014 | 0.0009 |
| 9.06 to 9.53 | 0.0570 | 0.0536 | 0.0006 | 0.0001 | 0.0005 | 0.0018 | 0.0005 |
| 9.53 to 10.01 | 0.0633 | 0.0602 | 0.0004 | 0.0001 | 0.0001 | 0.0015 | 0.0009 |
| 10.01 to 10.49 | 0.0391 | 0.0358 | 0.0002 | 0.0000 | 0.0001 | 0.0014 | 0.0017 |
| 10.49 to 10.96 | 0.0535 | 0.0496 | 0.0002 | 0.0001 | 0.0001 | 0.0019 | 0.0016 |
| 10.96 to 11.44 | 0.0320 | 0.0294 | 0.0001 | 0.0000 | 0.0001 | 0.0009 | 0.0016 |
| 11.44 to 11.92 | 0.0668 | 0.0610 | 0.0002 | 0.0000 | 0.0001 | 0.0009 | 0.0046 |
| 11.92 to 12.39 | 0.0445 | 0.0409 | 0.0002 | 0.0000 | 0.0000 | 0.0014 | 0.0020 |
| 12.39 to 12.87 | 0.0280 | 0.0248 | 0.0001 | 0.0000 | 0.0000 | 0.0004 | 0.0027 |
| 12.87 to 13.35 | 0.0189 | 0.0165 | 0.0001 | 0.0000 | 0.0000 | 0.0002 | 0.0022 |
| 13.82 to 14.30 | 0.0312 | 0.0310 | 0.0001 | 0.0000 | 0.0000 | 0.0000 | 0.0000 |

#### Heat capacity and entropy

With x = hν/kT, a mode adds k·x²eˣ/(eˣ − 1)² to the heat capacity, k[x/(eˣ − 1) − ln(1 − e⁻ˣ)] to the entropy, and hν/2 + kT ln(1 − e⁻ˣ) to the free energy. These are averaged over the mesh, and given per atom. The mean square frequency is 34.57 THz², which corresponds to a Debye temperature of (h/k)·√(5⟨ν²⟩/3) = 364 K.

| T (K) | Free energy (meV) | Energy (meV) | Entropy (k) | Cv (k) | Cv (J/(g K)) |
| --- | --- | --- | --- | --- | --- |
| 0 | 30.14 | 30.14 | 0.0000 | 0.0000 | 0.0000 |
| 30 | 29.80 | 30.81 | 0.3907 | 0.6681 | 0.0663 |
| 40 | 29.36 | 31.50 | 0.6201 | 0.9343 | 0.0927 |
| 50 | 28.73 | 32.41 | 0.8545 | 1.1706 | 0.1161 |
| 75 | 26.27 | 35.47 | 1.4235 | 1.6410 | 0.1628 |
| 100 | 22.63 | 39.38 | 1.9440 | 1.9748 | 0.1959 |
| 125 | 17.93 | 43.91 | 2.4117 | 2.2126 | 0.2195 |
| 150 | 12.27 | 48.87 | 2.8311 | 2.3839 | 0.2365 |
| 200 | −1.53 | 59.65 | 3.5498 | 2.6017 | 0.2581 |
| 250 | −18.14 | 71.15 | 4.1449 | 2.7257 | 0.2704 |
| 300 | −37.11 | 83.07 | 4.6490 | 2.8012 | 0.2779 |
| 350 | −58.10 | 95.25 | 5.0847 | 2.8499 | 0.2827 |
| 400 | −80.85 | 107.61 | 5.4676 | 2.8830 | 0.2860 |
| 450 | −105.16 | 120.08 | 5.8086 | 2.9064 | 0.2883 |
| 500 | −130.86 | 132.65 | 6.1157 | 2.9235 | 0.2900 |
| 600 | −185.93 | 157.94 | 6.6509 | 2.9462 | 0.2922 |
| 700 | −245.26 | 183.40 | 7.1062 | 2.9602 | 0.2936 |
| 800 | −308.24 | 208.95 | 7.5021 | 2.9694 | 0.2945 |
| 900 | −374.42 | 234.57 | 7.8523 | 2.9757 | 0.2952 |
| 1000 | −443.47 | 260.23 | 8.1660 | 2.9803 | 0.2956 |

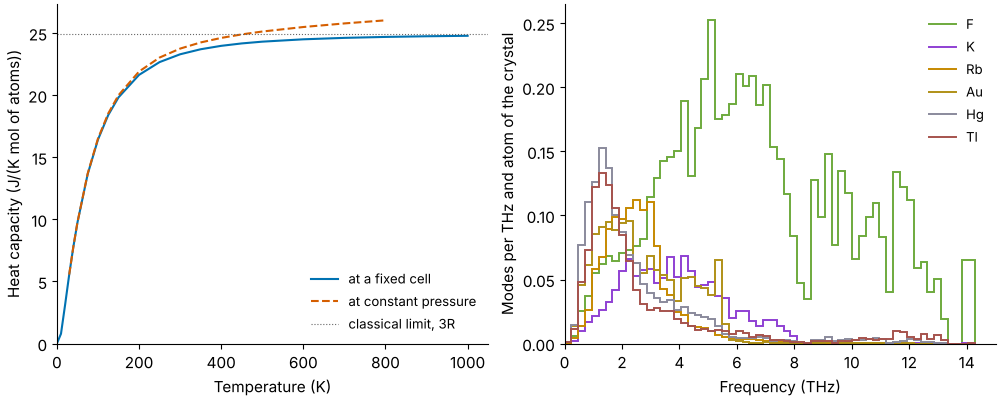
The lattice's heat capacity in S36 (left), and the density of the phonons from which it comes, divided among the elements by their shares of each mode's kinetic energy (right). The curve at constant pressure ends before the strain from warming passes 1.7% in the mean or 3% in one direction.

#### Stiffness

The cell was strained by ±0.6% in each of the six Voigt directions, with shears as engineering strains, and its atoms were relaxed each time. x, y and z are the Cartesian axes in which the conventional cell's unit vectors are a = (1.000, 0.000, −0.012), b = (0.118, 0.993, 0.012), c = (0.161, 0.260, 0.952). Stresses are in GPa, and positive in tension.

| Strain | xx | yy | zz | yz | xz | xy | Energy (meV/atom) | Largest shift (Å) |
| --- | --- | --- | --- | --- | --- | --- | --- | --- |
| +xx | 0.278 | 0.129 | 0.120 | 0.000 | 0.021 | −0.003 | 0.101 | 0.033 |
| −xx | −0.287 | −0.137 | −0.127 | 0.000 | −0.023 | 0.006 | 0.103 | 0.032 |
| +yy | 0.131 | 0.322 | 0.116 | 0.006 | 0.010 | 0.012 | 0.116 | 0.027 |
| −yy | −0.134 | −0.333 | −0.123 | −0.005 | −0.010 | −0.011 | 0.119 | 0.033 |
| +zz | 0.120 | 0.116 | 0.275 | 0.019 | 0.008 | −0.007 | 0.100 | 0.026 |
| −zz | −0.126 | −0.124 | −0.287 | −0.020 | −0.010 | 0.008 | 0.103 | 0.027 |
| +yz | 0.000 | 0.005 | 0.020 | 0.048 | 0.001 | 0.006 | 0.017 | 0.027 |
| −yz | 0.000 | −0.006 | −0.019 | −0.048 | −0.003 | −0.004 | 0.018 | 0.032 |
| +xz | 0.021 | 0.009 | 0.009 | 0.002 | 0.061 | 0.000 | 0.022 | 0.026 |
| −xz | −0.022 | −0.010 | −0.009 | −0.002 | −0.063 | 0.001 | 0.023 | 0.023 |
| +xy | −0.004 | 0.012 | −0.007 | 0.005 | −0.001 | 0.064 | 0.023 | 0.044 |
| −xy | 0.006 | −0.012 | 0.008 | −0.005 | 0.000 | −0.062 | 0.022 | 0.038 |

Each column of the stiffness is the difference between two such stresses over 0.012. So C₁₁ = (0.278 − (−0.287))/0.012 = 47.1 GPa. Making the matrix symmetric and giving it the relaxed structure's symmetry changes no entry by more than 0.1 GPa.

| C (GPa) | xx | yy | zz | yz | xz | xy |
| --- | --- | --- | --- | --- | --- | --- |
| xx | 47.1 | 22.1 | 20.6 | 0.0 | 3.6 | −0.8 |
| yy | 22.1 | 54.6 | 20.0 | 1.0 | 1.6 | 1.9 |
| zz | 20.6 | 20.0 | 46.9 | 3.2 | 1.6 | −1.2 |
| yz | 0.0 | 1.0 | 3.2 | 8.0 | 0.3 | 0.9 |
| xz | 3.6 | 1.6 | 1.6 | 0.3 | 10.4 | 0.0 |
| xy | −0.8 | 1.9 | −1.2 | 0.9 | 0.0 | 10.5 |

Its least eigenvalue is 7.3 GPa, so it resists every strain. Its inverse is the compliance S, and one over the sum of S's upper left nine entries is the static bulk modulus under even pressure, 29.5 GPa.

#### Grüneisen parameters

The force constants were calculated again in each of the twelve strained cells. A mode with eigenvector e and angular frequency ω then has γᵢ = −⟨e|∂D/∂εᵢ|e⟩/(2ω²) = −∂ln ω/∂εᵢ, where D is the dynamical matrix, and its volume parameter is the mean of γ along x, y and z. The optical modes at Γ are these. Modes within 0.005 THz share their mean. No separate long-range electric term is added to the phonons, so the splitting of longitudinal from transverse optical modes is missing at Γ and rough near it.

| Mode | THz | Mostly | γ xx | γ yy | γ zz | γ volume |
| --- | --- | --- | --- | --- | --- | --- |
| 4 | 0.60 | Hg 39% | −5.41 | −0.01 | −3.27 | −2.90 |
| 5 | 0.67 | Tl 30% | −0.59 | −0.38 | −0.19 | −0.39 |
| 6 | 0.69 | Tl 35% | −0.43 | −6.87 | −0.65 | −2.65 |
| 7 | 0.74 | Hg 40% | 0.34 | 0.88 | 0.60 | 0.61 |
| 8 | 0.78 | Hg 33% | −0.12 | −0.03 | −0.17 | −0.11 |
| 9 | 0.80 | Hg 34% | 0.21 | 1.30 | 2.47 | 1.33 |
| 10 | 0.89 | Hg 44% | −2.04 | 2.04 | 1.13 | 0.38 |
| 11 | 0.95 | Hg 27% | −2.67 | −0.48 | −0.99 | −1.38 |
| 12 | 1.00 | Rb 23% | −1.70 | −2.16 | −0.95 | −1.60 |
| 13 | 1.03 | Au 46% | 1.16 | −0.12 | −0.51 | 0.18 |
| 14 | 1.05 | Au 22% | −0.95 | −1.04 | 0.32 | −0.56 |
| 15 | 1.09 | Tl 37% | −1.35 | 1.72 | 0.60 | 0.32 |
| 16 | 1.11 | Hg 31% | −0.67 | −0.10 | 2.07 | 0.43 |
| 17 | 1.18 | Tl 32% | 1.18 | 1.10 | 0.95 | 1.08 |
| 18 | 1.20 | Hg 40% | 0.42 | 0.78 | 1.17 | 0.79 |
| 19 | 1.23 | Au 34% | −0.25 | 0.75 | 1.02 | 0.50 |
| 20 | 1.25 | Tl 33% | 0.44 | 0.34 | 1.09 | 0.63 |
| 21 | 1.28 | Hg 37% | −0.20 | −0.01 | 0.43 | 0.07 |
| 22 | 1.31 | Hg 34% | 0.43 | 0.66 | 0.55 | 0.54 |
| 23 | 1.35 | Tl 31% | 0.88 | 0.48 | 0.47 | 0.61 |
| 24 | 1.37 | Hg 40% | 0.09 | −0.88 | 0.31 | −0.16 |
| 25 | 1.39 | Tl 43% | 1.22 | 0.22 | 1.13 | 0.86 |
| 26 | 1.46 | Hg 31% | 1.27 | 2.23 | 1.75 | 1.75 |
| 27 | 1.51 | Hg 28% | 1.65 | 1.51 | 2.21 | 1.79 |
| 28 | 1.54 | Au 22% | 0.69 | 0.23 | 1.25 | 0.72 |
| 29 | 1.55 | Hg 34% | 1.59 | 0.85 | 2.06 | 1.50 |
| 30 | 1.58 | Hg 38% | 0.96 | 0.88 | 0.57 | 0.80 |
| 31 | 1.62 | Au 38% | 1.02 | 1.56 | 1.00 | 1.19 |
| 32 | 1.63 | Hg 34% | −0.86 | 0.45 | 1.85 | 0.48 |
| 33 | 1.67 | Tl 24% | 0.96 | 1.86 | 1.30 | 1.37 |
| 34 | 1.71 | Rb 28% | 1.96 | 0.54 | 1.15 | 1.21 |
| 35 | 1.74 | Rb 24% | 0.59 | 0.92 | 0.97 | 0.83 |
| 36 | 1.78 | Hg 28% | 0.15 | 1.28 | 0.60 | 0.68 |
| 37 | 1.81 | Tl 30% | 1.18 | 1.22 | 1.13 | 1.18 |
| 38 | 1.83 | Tl 30% | 1.04 | 0.52 | 1.00 | 0.85 |
| 39 | 1.86 | Rb 39% | 1.07 | 1.33 | 1.63 | 1.34 |
| 40 | 1.88 | Tl 24% | 0.85 | 0.65 | 1.64 | 1.05 |
| 41 | 1.91 | Rb 24% | 0.53 | 1.71 | 1.84 | 1.36 |
| 42 | 1.95 | Tl 25% | 0.07 | 0.29 | 0.61 | 0.32 |
| 43 | 1.97 | Hg 40% | 0.10 | 1.35 | 0.93 | 0.79 |
| 44 | 2.04 | Au 34% | 0.57 | 1.29 | 1.14 | 1.00 |
| 45 | 2.12 | Au 26% | 1.15 | 1.42 | 1.86 | 1.48 |
| 46 | 2.13 | Rb 34% | 1.76 | 1.16 | 0.83 | 1.25 |
| 47 | 2.16 | Au 28% | −0.65 | 1.32 | 1.01 | 0.56 |
| 48 | 2.18 | Au 23% | 0.77 | 0.92 | 2.07 | 1.25 |
| 49 | 2.19 | Rb 23% | 0.44 | 1.00 | 1.15 | 0.86 |
| 50 | 2.23 | Rb 25% | 1.41 | 1.24 | 1.74 | 1.46 |
| 51 | 2.24 | Au 37% | 1.41 | 1.24 | 1.74 | 1.46 |
| 52 | 2.28 | Au 22% | 0.38 | 1.83 | 1.37 | 1.19 |
| 53 | 2.31 | Au 37% | 1.31 | 1.34 | 1.05 | 1.24 |
| 54 | 2.34 | Rb 25% | 1.09 | 2.09 | 1.79 | 1.65 |
| 55 | 2.39 | F 31% | 1.55 | 1.41 | 2.03 | 1.67 |
| 56 | 2.40 | Rb 45% | 1.02 | 1.51 | 2.07 | 1.53 |
| 57 | 2.45 | Au 28% | 1.13 | 1.33 | 1.61 | 1.36 |
| 58 | 2.48 | Rb 30% | 0.56 | 1.09 | 0.94 | 0.87 |
| 59 | 2.50 | Rb 43% | 1.28 | 2.00 | 1.28 | 1.52 |
| 60 | 2.53 | Rb 30% | 3.21 | 1.56 | 2.35 | 2.37 |
| 61 | 2.59 | Au 26% | 0.72 | 1.27 | 1.65 | 1.21 |
| 62 | 2.63 | Rb 37% | 1.06 | 1.40 | 1.22 | 1.23 |
| 63 | 2.65 | Rb 31% | 1.16 | 1.28 | 1.71 | 1.38 |
| 64 | 2.71 | K 25% | 1.76 | 1.50 | 1.92 | 1.73 |
| 65 | 2.77 | Rb 24% | 0.96 | 1.85 | 1.21 | 1.34 |
| 66 | 2.79 | Au 30% | 0.65 | 1.40 | 1.32 | 1.13 |
| 67 | 2.87 | Rb 36% | 0.58 | 1.55 | 1.54 | 1.22 |
| 68 | 2.89 | F 34% | 1.72 | 1.29 | 1.80 | 1.60 |
| 69 | 2.93 | Au 34% | 0.65 | 0.85 | 0.79 | 0.76 |
| 70 | 2.95 | F 33% | 0.70 | 1.57 | 2.07 | 1.45 |
| 71 | 3.00 | F 34% | 1.45 | 1.98 | 2.60 | 2.01 |
| 72 | 3.02 | F 34% | 0.16 | 0.71 | 1.67 | 0.85 |
| 73 | 3.06 | Au 32% | 1.51 | 1.63 | 1.12 | 1.42 |
| 74 | 3.07 | F 24% | 1.25 | 1.76 | 1.68 | 1.57 |
| 75 | 3.13 | F 36% | 1.66 | 1.15 | 1.40 | 1.41 |
| 76 | 3.15 | Rb 29% | 0.66 | 1.32 | 1.15 | 1.05 |
| 77 | 3.17 | Rb 45% | 1.37 | 1.08 | 1.53 | 1.33 |
| 78 | 3.28 | F 30% | 1.02 | 1.59 | 1.42 | 1.34 |
| 79 | 3.31 | F 41% | 1.39 | 1.57 | 1.70 | 1.55 |
| 80 | 3.32 | F 47% | 1.39 | 0.70 | 0.50 | 0.86 |
| 81 | 3.38 | F 35% | 0.67 | 1.35 | 1.16 | 1.06 |
| 82 | 3.42 | F 49% | 0.58 | 1.38 | 1.64 | 1.20 |
| 83 | 3.44 | F 37% | 1.01 | 1.08 | 1.58 | 1.22 |
| 84 | 3.52 | Au 29% | 0.38 | 0.99 | 0.94 | 0.77 |
| 85 | 3.56 | F 39% | 0.73 | 1.37 | 1.33 | 1.14 |
| 86 | 3.62 | K 38% | 0.77 | 1.02 | 1.40 | 1.06 |
| 87 | 3.63 | F 39% | 1.13 | 1.50 | 1.04 | 1.22 |
| 88 | 3.71 | F 43% | 1.18 | 1.48 | 0.99 | 1.22 |
| 89 | 3.74 | F 36% | 1.48 | 1.20 | 1.39 | 1.36 |
| 90 | 3.82 | F 61% | 1.44 | 1.31 | 1.77 | 1.51 |
| 91 | 3.85 | F 57% | 0.76 | 1.05 | 0.72 | 0.84 |
| 92 | 3.87 | F 51% | 1.22 | 1.38 | 1.15 | 1.25 |
| 93 | 3.93 | F 46% | 0.95 | 0.82 | 0.78 | 0.85 |
| 94 | 4.03 | F 51% | 0.81 | 0.91 | 0.34 | 0.69 |
| 95 | 4.08 | F 63% | 1.06 | 1.15 | 1.03 | 1.08 |
| 96 | 4.11 | F 41% | 0.65 | 0.85 | 0.81 | 0.77 |
| 97 | 4.13 | F 63% | 0.99 | 0.72 | 1.30 | 1.01 |
| 98 | 4.14 | F 49% | 0.97 | 1.03 | 0.89 | 0.96 |
| 99 | 4.21 | F 52% | 1.21 | 1.13 | 1.08 | 1.14 |
| 100 | 4.26 | F 57% | 1.21 | 0.67 | 1.13 | 1.01 |
| 101 | 4.28 | F 47% | 0.80 | 1.25 | 1.43 | 1.16 |
| 102 | 4.31 | F 40% | 1.02 | 1.28 | 1.30 | 1.20 |
| 103 | 4.37 | F 41% | 1.12 | 1.24 | 1.13 | 1.17 |
| 104 | 4.45 | F 49% | 1.11 | 0.91 | 1.01 | 1.01 |
| 105 | 4.55 | F 46% | 0.90 | 0.86 | 1.38 | 1.05 |
| 106 | 4.62 | F 54% | 0.68 | 1.15 | 1.70 | 1.17 |
| 107 | 4.62 | F 55% | 1.44 | 1.41 | 1.69 | 1.51 |
| 108 | 4.67 | F 52% | 1.32 | 1.30 | 1.61 | 1.41 |
| 109 | 4.71 | F 65% | 1.10 | 1.25 | 1.61 | 1.32 |
| 110 | 4.80 | F 63% | 1.10 | 1.09 | 1.45 | 1.21 |
| 111 | 4.86 | F 43% | 0.95 | 1.29 | 1.17 | 1.14 |
| 112 | 4.90 | F 72% | 1.39 | 1.39 | 1.34 | 1.37 |
| 113 | 4.90 | F 62% | 1.39 | 1.39 | 1.34 | 1.37 |
| 114 | 4.98 | F 56% | 1.39 | 1.31 | 1.53 | 1.41 |
| 115 | 5.02 | F 66% | 1.22 | 1.26 | 1.44 | 1.30 |
| 116 | 5.07 | F 52% | 1.62 | 1.72 | 1.49 | 1.61 |
| 117 | 5.08 | F 65% | 1.22 | 1.17 | 1.16 | 1.18 |
| 118 | 5.12 | F 74% | 1.10 | 0.90 | 1.20 | 1.07 |
| 119 | 5.22 | F 73% | 1.09 | 1.45 | 1.45 | 1.33 |
| 120 | 5.24 | F 65% | 1.36 | 1.44 | 1.89 | 1.57 |
| 121 | 5.26 | F 64% | 1.06 | 1.31 | 1.37 | 1.25 |
| 122 | 5.30 | Au 46% | 1.04 | 0.85 | 0.60 | 0.83 |
| 123 | 5.32 | F 74% | 0.96 | 1.13 | 0.74 | 0.95 |
| 124 | 5.41 | F 51% | 1.38 | 0.78 | 0.78 | 0.98 |
| 125 | 5.44 | F 68% | 0.68 | 0.95 | 1.25 | 0.96 |
| 126 | 5.48 | F 58% | 0.83 | 0.87 | 1.21 | 0.97 |
| 127 | 5.57 | F 75% | 1.18 | 1.54 | 1.24 | 1.32 |
| 128 | 5.66 | F 79% | 1.42 | 1.39 | 1.31 | 1.37 |
| 129 | 5.71 | F 82% | 0.92 | 1.68 | 1.06 | 1.22 |
| 130 | 5.77 | F 66% | 0.59 | 1.88 | 0.89 | 1.12 |
| 131 | 5.81 | F 67% | 0.57 | 2.24 | 0.32 | 1.04 |
| 132 | 5.87 | F 88% | 1.52 | 1.60 | 1.31 | 1.48 |
| 133 | 5.89 | F 82% | 1.40 | 1.02 | 1.23 | 1.22 |
| 134 | 6.01 | F 79% | 1.09 | 1.32 | 1.88 | 1.43 |
| 135 | 6.08 | F 79% | 1.22 | 1.57 | 1.41 | 1.40 |
| 136 | 6.11 | F 84% | 1.67 | 2.00 | 1.09 | 1.58 |
| 137 | 6.20 | F 79% | 1.20 | 1.91 | 2.20 | 1.77 |
| 138 | 6.23 | F 88% | 1.50 | 1.26 | 0.96 | 1.24 |
| 139 | 6.38 | F 85% | 1.10 | 1.26 | 1.06 | 1.14 |
| 140 | 6.43 | F 76% | 1.37 | 1.16 | 1.03 | 1.19 |
| 141 | 6.55 | F 81% | 1.35 | 1.23 | 0.45 | 1.01 |
| 142 | 6.60 | F 87% | 0.87 | 1.50 | 1.11 | 1.16 |
| 143 | 6.64 | F 85% | 0.95 | 1.48 | 0.72 | 1.05 |
| 144 | 6.66 | F 84% | 1.06 | 1.17 | 1.19 | 1.14 |
| 145 | 6.75 | F 89% | 0.64 | 1.10 | 1.03 | 0.92 |
| 146 | 6.78 | F 87% | 1.34 | 1.06 | 0.81 | 1.07 |
| 147 | 6.85 | F 89% | 1.42 | 1.17 | 1.42 | 1.34 |
| 148 | 6.90 | F 87% | 1.29 | 1.15 | 1.04 | 1.16 |
| 149 | 7.02 | F 89% | 0.93 | 1.62 | 0.80 | 1.12 |
| 150 | 7.05 | F 85% | 1.28 | 1.45 | 0.65 | 1.13 |
| 151 | 7.11 | F 85% | 1.38 | 1.14 | 1.14 | 1.22 |
| 152 | 7.16 | F 93% | 0.78 | 0.87 | 1.41 | 1.02 |
| 153 | 7.30 | F 82% | 1.68 | 1.43 | 1.77 | 1.63 |
| 154 | 7.34 | F 88% | 1.54 | 1.01 | 1.23 | 1.26 |
| 155 | 7.45 | F 86% | 1.61 | 0.87 | 0.78 | 1.09 |
| 156 | 7.61 | F 91% | 2.42 | 1.97 | 0.49 | 1.63 |
| 157 | 7.69 | F 88% | 0.86 | 0.99 | 1.00 | 0.95 |
| 158 | 7.78 | F 87% | 0.78 | 0.97 | 1.21 | 0.99 |
| 159 | 7.94 | F 90% | 0.12 | 0.40 | 0.33 | 0.28 |
| 160 | 8.06 | F 91% | 1.13 | 0.83 | −0.04 | 0.64 |
| 161 | 8.49 | F 97% | 0.65 | 0.54 | 0.50 | 0.57 |
| 162 | 8.58 | F 96% | 0.20 | 0.13 | 0.79 | 0.37 |
| 163 | 8.69 | F 95% | −0.29 | 0.49 | 0.24 | 0.14 |
| 164 | 8.95 | F 94% | −0.01 | 0.41 | 0.07 | 0.16 |
| 165 | 9.03 | F 94% | −0.55 | −0.55 | −0.07 | −0.39 |
| 166 | 9.09 | F 94% | −0.35 | −0.76 | 0.09 | −0.34 |
| 167 | 9.26 | F 93% | 0.99 | 0.26 | 0.32 | 0.52 |
| 168 | 9.52 | F 96% | 0.66 | 0.80 | 0.92 | 0.80 |
| 169 | 9.59 | F 95% | 0.51 | 1.17 | 0.76 | 0.81 |
| 170 | 9.68 | F 96% | 0.65 | 0.79 | 0.98 | 0.80 |
| 171 | 9.83 | F 96% | 0.60 | 0.79 | 0.93 | 0.77 |
| 172 | 10.01 | F 94% | 0.40 | 1.20 | 0.56 | 0.72 |
| 173 | 10.14 | F 92% | 0.58 | 0.07 | 0.38 | 0.35 |
| 174 | 10.33 | F 91% | 1.10 | 0.37 | 0.62 | 0.70 |
| 175 | 10.38 | F 92% | 0.71 | 0.06 | 0.51 | 0.43 |
| 176 | 10.54 | F 94% | 0.55 | 0.97 | 0.42 | 0.65 |
| 177 | 10.81 | F 93% | 0.41 | 0.93 | 0.43 | 0.59 |
| 178 | 11.00 | F 92% | 0.63 | 0.81 | 0.64 | 0.69 |
| 179 | 11.08 | F 92% | 0.41 | 0.52 | 0.32 | 0.41 |
| 180 | 11.49 | F 91% | 0.63 | 0.54 | 0.46 | 0.55 |
| 181 | 11.54 | F 91% | 0.53 | 0.71 | 0.66 | 0.64 |
| 182 | 11.63 | F 92% | 0.49 | 0.90 | 0.29 | 0.56 |
| 183 | 11.74 | F 89% | 0.56 | 0.27 | 0.26 | 0.36 |
| 184 | 11.82 | F 91% | 0.47 | 0.63 | 0.76 | 0.62 |
| 185 | 12.03 | F 92% | 0.80 | 0.45 | 0.39 | 0.55 |
| 186 | 12.09 | F 94% | 1.14 | 0.44 | 0.17 | 0.58 |
| 187 | 12.20 | F 89% | 0.54 | 0.46 | 0.53 | 0.51 |
| 188 | 12.61 | F 87% | 0.48 | 0.22 | 0.45 | 0.38 |
| 189 | 12.93 | F 91% | 0.52 | 0.47 | 0.51 | 0.50 |
| 190 | 13.13 | F 87% | 0.27 | 0.43 | 0.55 | 0.42 |
| 191 | 13.93 | F 100% | 0.36 | 0.33 | 0.36 | 0.35 |
| 192 | 14.26 | F 99% | 0.36 | 0.34 | 0.59 | 0.43 |

Over the whole mesh, with the branches numbered by frequency at each wave vector:

| Branch | Range (THz) | Mean γ | Its standard deviation | Heat capacity at 300 K (k) | Mostly |
| --- | --- | --- | --- | --- | --- |
| 1 | 0.14 to 0.58 | −0.82 | 1.61 | 1.000 | Hg 34% |
| 2 | 0.15 to 0.66 | 0.01 | 0.81 | 0.999 | Hg 34% |
| 3 | 0.28 to 0.75 | −0.06 | 1.11 | 0.999 | Hg 35% |
| 4 | 0.53 to 0.79 | −0.32 | 1.22 | 0.999 | Hg 33% |
| 5 | 0.56 to 0.83 | −0.42 | 1.29 | 0.999 | Hg 33% |
| 6 | 0.61 to 0.88 | 0.27 | 0.97 | 0.999 | Hg 35% |
| 7 | 0.71 to 0.91 | 0.11 | 0.68 | 0.999 | Hg 35% |
| 8 | 0.77 to 0.95 | 0.05 | 0.67 | 0.998 | Hg 33% |
| 9 | 0.80 to 1.02 | 0.10 | 0.55 | 0.998 | Hg 30% |
| 10 | 0.87 to 1.05 | 0.08 | 0.56 | 0.998 | Hg 30% |
| 11 | 0.92 to 1.07 | 0.10 | 0.55 | 0.998 | Hg 28% |
| 12 | 0.97 to 1.09 | 0.19 | 0.53 | 0.998 | Hg 29% |
| 13 | 1.01 to 1.13 | 0.38 | 0.55 | 0.998 | Hg 27% |
| 14 | 1.04 to 1.15 | 0.27 | 0.55 | 0.997 | Tl 27% |
| 15 | 1.07 to 1.18 | 0.33 | 0.43 | 0.997 | Tl 27% |
| 16 | 1.12 to 1.22 | 0.39 | 0.55 | 0.997 | Hg 27% |
| 17 | 1.15 to 1.24 | 0.55 | 0.39 | 0.997 | Hg 27% |
| 18 | 1.19 to 1.27 | 0.63 | 0.34 | 0.997 | Hg 28% |
| 19 | 1.21 to 1.30 | 0.59 | 0.30 | 0.997 | Hg 28% |
| 20 | 1.25 to 1.33 | 0.61 | 0.29 | 0.996 | Hg 28% |
| 21 | 1.28 to 1.35 | 0.49 | 0.29 | 0.996 | Hg 29% |
| 22 | 1.31 to 1.39 | 0.54 | 0.29 | 0.996 | Hg 28% |
| 23 | 1.33 to 1.42 | 0.60 | 0.30 | 0.996 | Hg 30% |
| 24 | 1.36 to 1.44 | 0.55 | 0.28 | 0.996 | Hg 30% |
| 25 | 1.38 to 1.46 | 0.76 | 0.26 | 0.996 | Hg 25% |
| 26 | 1.42 to 1.49 | 0.86 | 0.30 | 0.995 | Hg 28% |
| 27 | 1.47 to 1.52 | 0.99 | 0.37 | 0.995 | Hg 25% |
| 28 | 1.50 to 1.54 | 0.93 | 0.33 | 0.995 | Hg 28% |
| 29 | 1.51 to 1.57 | 0.96 | 0.32 | 0.995 | Hg 26% |
| 30 | 1.55 to 1.61 | 0.92 | 0.28 | 0.995 | Hg 26% |
| 31 | 1.58 to 1.63 | 0.99 | 0.31 | 0.995 | Hg 22% |
| 32 | 1.61 to 1.66 | 1.04 | 0.29 | 0.994 | Tl 23% |
| 33 | 1.64 to 1.69 | 1.08 | 0.24 | 0.994 | Hg 24% |
| 34 | 1.67 to 1.72 | 1.06 | 0.23 | 0.994 | Hg 22% |
| 35 | 1.70 to 1.75 | 0.97 | 0.23 | 0.994 | Hg 21% |
| 36 | 1.73 to 1.79 | 0.92 | 0.27 | 0.993 | Tl 22% |
| 37 | 1.75 to 1.82 | 0.97 | 0.24 | 0.993 | Tl 22% |
| 38 | 1.78 to 1.84 | 1.04 | 0.21 | 0.993 | Tl 21% |
| 39 | 1.81 to 1.87 | 0.99 | 0.22 | 0.993 | Rb 21% |
| 40 | 1.85 to 1.90 | 0.98 | 0.21 | 0.993 | Tl 21% |
| 41 | 1.88 to 1.94 | 1.00 | 0.28 | 0.992 | Au 21% |
| 42 | 1.91 to 1.97 | 1.00 | 0.20 | 0.992 | Au 24% |
| 43 | 1.94 to 2.00 | 1.05 | 0.24 | 0.992 | Au 20% |
| 44 | 1.97 to 2.05 | 1.12 | 0.22 | 0.991 | Au 20% |
| 45 | 1.99 to 2.10 | 1.15 | 0.27 | 0.991 | Rb 20% |
| 46 | 2.03 to 2.13 | 1.17 | 0.26 | 0.991 | Rb 20% |
| 47 | 2.05 to 2.15 | 1.16 | 0.25 | 0.991 | Rb 21% |
| 48 | 2.07 to 2.18 | 1.18 | 0.24 | 0.990 | Rb 22% |
| 49 | 2.10 to 2.22 | 1.23 | 0.24 | 0.990 | Rb 23% |
| 50 | 2.15 to 2.25 | 1.35 | 0.30 | 0.990 | Rb 23% |
| 51 | 2.18 to 2.28 | 1.29 | 0.25 | 0.989 | Au 24% |
| 52 | 2.21 to 2.30 | 1.38 | 0.28 | 0.989 | Au 22% |
| 53 | 2.22 to 2.33 | 1.34 | 0.23 | 0.989 | Au 22% |
| 54 | 2.28 to 2.37 | 1.32 | 0.21 | 0.989 | Rb 23% |
| 55 | 2.31 to 2.40 | 1.41 | 0.26 | 0.988 | Rb 26% |
| 56 | 2.36 to 2.44 | 1.44 | 0.24 | 0.988 | Rb 31% |
| 57 | 2.42 to 2.48 | 1.37 | 0.28 | 0.987 | Rb 27% |
| 58 | 2.44 to 2.50 | 1.25 | 0.28 | 0.987 | Rb 28% |
| 59 | 2.48 to 2.55 | 1.27 | 0.27 | 0.987 | Rb 27% |
| 60 | 2.52 to 2.58 | 1.28 | 0.26 | 0.986 | Rb 26% |
| 61 | 2.55 to 2.61 | 1.37 | 0.27 | 0.986 | Rb 25% |
| 62 | 2.60 to 2.66 | 1.27 | 0.16 | 0.985 | Rb 29% |
| 63 | 2.65 to 2.69 | 1.30 | 0.18 | 0.985 | Rb 27% |
| 64 | 2.68 to 2.75 | 1.25 | 0.25 | 0.984 | Rb 27% |
| 65 | 2.71 to 2.80 | 1.21 | 0.21 | 0.984 | Rb 28% |
| 66 | 2.74 to 2.83 | 1.23 | 0.20 | 0.983 | Rb 30% |
| 67 | 2.79 to 2.87 | 1.33 | 0.22 | 0.983 | Rb 27% |
| 68 | 2.85 to 2.91 | 1.30 | 0.20 | 0.983 | Rb 23% |
| 69 | 2.88 to 2.95 | 1.38 | 0.18 | 0.982 | Rb 26% |
| 70 | 2.92 to 2.98 | 1.43 | 0.16 | 0.982 | Rb 30% |
| 71 | 2.96 to 3.02 | 1.39 | 0.13 | 0.981 | Rb 30% |
| 72 | 2.99 to 3.06 | 1.34 | 0.12 | 0.981 | F 30% |
| 73 | 3.03 to 3.09 | 1.36 | 0.18 | 0.980 | F 30% |
| 74 | 3.05 to 3.13 | 1.27 | 0.16 | 0.980 | F 29% |
| 75 | 3.09 to 3.17 | 1.25 | 0.16 | 0.979 | F 27% |
| 76 | 3.14 to 3.22 | 1.28 | 0.16 | 0.979 | F 29% |
| 77 | 3.18 to 3.27 | 1.31 | 0.19 | 0.978 | F 35% |
| 78 | 3.23 to 3.31 | 1.37 | 0.14 | 0.978 | F 39% |
| 79 | 3.28 to 3.34 | 1.36 | 0.15 | 0.977 | F 43% |
| 80 | 3.33 to 3.38 | 1.30 | 0.20 | 0.976 | F 46% |
| 81 | 3.37 to 3.43 | 1.27 | 0.20 | 0.976 | F 45% |
| 82 | 3.40 to 3.48 | 1.10 | 0.19 | 0.975 | F 41% |
| 83 | 3.42 to 3.53 | 1.04 | 0.18 | 0.975 | F 41% |
| 84 | 3.51 to 3.57 | 1.12 | 0.15 | 0.974 | F 36% |
| 85 | 3.53 to 3.61 | 1.18 | 0.16 | 0.973 | F 37% |
| 86 | 3.57 to 3.65 | 1.19 | 0.14 | 0.973 | F 34% |
| 87 | 3.61 to 3.70 | 1.13 | 0.15 | 0.972 | F 37% |
| 88 | 3.68 to 3.75 | 1.13 | 0.17 | 0.971 | F 40% |
| 89 | 3.72 to 3.79 | 1.12 | 0.15 | 0.970 | F 43% |
| 90 | 3.76 to 3.83 | 1.15 | 0.14 | 0.970 | F 50% |
| 91 | 3.81 to 3.86 | 1.15 | 0.14 | 0.969 | F 52% |
| 92 | 3.85 to 3.92 | 0.98 | 0.16 | 0.968 | F 49% |
| 93 | 3.88 to 3.98 | 0.92 | 0.10 | 0.968 | F 48% |
| 94 | 3.92 to 4.03 | 0.98 | 0.11 | 0.967 | F 47% |
| 95 | 3.98 to 4.09 | 1.04 | 0.16 | 0.966 | F 53% |
| 96 | 4.05 to 4.13 | 1.08 | 0.14 | 0.965 | F 48% |
| 97 | 4.08 to 4.16 | 1.09 | 0.16 | 0.964 | F 48% |
| 98 | 4.15 to 4.20 | 1.10 | 0.16 | 0.964 | F 48% |
| 99 | 4.18 to 4.24 | 1.11 | 0.12 | 0.963 | F 52% |
| 100 | 4.23 to 4.28 | 1.16 | 0.14 | 0.962 | F 54% |
| 101 | 4.27 to 4.33 | 1.14 | 0.11 | 0.962 | F 46% |
| 102 | 4.31 to 4.36 | 1.11 | 0.13 | 0.961 | F 42% |
| 103 | 4.35 to 4.43 | 1.02 | 0.11 | 0.960 | F 43% |
| 104 | 4.40 to 4.48 | 1.14 | 0.15 | 0.959 | F 46% |
| 105 | 4.48 to 4.56 | 1.16 | 0.12 | 0.958 | F 49% |
| 106 | 4.52 to 4.62 | 1.36 | 0.12 | 0.957 | F 54% |
| 107 | 4.56 to 4.68 | 1.32 | 0.11 | 0.956 | F 57% |
| 108 | 4.60 to 4.74 | 1.35 | 0.15 | 0.955 | F 55% |
| 109 | 4.64 to 4.78 | 1.32 | 0.13 | 0.954 | F 56% |
| 110 | 4.69 to 4.83 | 1.21 | 0.16 | 0.953 | F 57% |
| 111 | 4.76 to 4.91 | 1.29 | 0.15 | 0.952 | F 55% |
| 112 | 4.80 to 4.95 | 1.36 | 0.17 | 0.951 | F 59% |
| 113 | 4.86 to 4.97 | 1.27 | 0.15 | 0.950 | F 65% |
| 114 | 4.91 to 5.01 | 1.41 | 0.21 | 0.949 | F 62% |
| 115 | 4.95 to 5.03 | 1.12 | 0.16 | 0.948 | F 66% |
| 116 | 5.02 to 5.09 | 1.14 | 0.20 | 0.947 | F 64% |
| 117 | 5.05 to 5.11 | 1.24 | 0.19 | 0.947 | F 67% |
| 118 | 5.09 to 5.15 | 1.21 | 0.19 | 0.946 | F 70% |
| 119 | 5.15 to 5.22 | 1.31 | 0.19 | 0.945 | F 71% |
| 120 | 5.17 to 5.24 | 1.44 | 0.16 | 0.944 | F 67% |
| 121 | 5.20 to 5.29 | 1.28 | 0.15 | 0.943 | F 60% |
| 122 | 5.23 to 5.33 | 1.19 | 0.13 | 0.942 | F 56% |
| 123 | 5.28 to 5.38 | 1.14 | 0.12 | 0.941 | F 56% |
| 124 | 5.35 to 5.44 | 1.16 | 0.11 | 0.940 | F 58% |
| 125 | 5.42 to 5.50 | 1.08 | 0.15 | 0.939 | F 54% |
| 126 | 5.46 to 5.57 | 1.11 | 0.16 | 0.938 | F 59% |
| 127 | 5.52 to 5.63 | 1.19 | 0.13 | 0.936 | F 72% |
| 128 | 5.59 to 5.68 | 1.29 | 0.08 | 0.935 | F 74% |
| 129 | 5.68 to 5.73 | 1.18 | 0.11 | 0.933 | F 80% |
| 130 | 5.73 to 5.78 | 0.99 | 0.21 | 0.932 | F 82% |
| 131 | 5.79 to 5.86 | 1.20 | 0.14 | 0.931 | F 81% |
| 132 | 5.84 to 5.92 | 1.20 | 0.18 | 0.930 | F 84% |
| 133 | 5.89 to 6.01 | 1.30 | 0.13 | 0.927 | F 83% |
| 134 | 5.98 to 6.07 | 1.32 | 0.13 | 0.926 | F 82% |
| 135 | 6.05 to 6.12 | 1.32 | 0.12 | 0.925 | F 84% |
| 136 | 6.11 to 6.18 | 1.39 | 0.23 | 0.923 | F 82% |
| 137 | 6.17 to 6.25 | 1.51 | 0.21 | 0.922 | F 80% |
| 138 | 6.23 to 6.31 | 1.45 | 0.11 | 0.920 | F 82% |
| 139 | 6.30 to 6.40 | 1.37 | 0.16 | 0.918 | F 81% |
| 140 | 6.36 to 6.46 | 1.16 | 0.09 | 0.917 | F 85% |
| 141 | 6.41 to 6.56 | 1.10 | 0.10 | 0.915 | F 85% |
| 142 | 6.53 to 6.62 | 1.12 | 0.09 | 0.913 | F 87% |
| 143 | 6.60 to 6.65 | 0.96 | 0.14 | 0.911 | F 89% |
| 144 | 6.63 to 6.71 | 1.11 | 0.08 | 0.910 | F 86% |
| 145 | 6.73 to 6.82 | 1.09 | 0.11 | 0.908 | F 87% |
| 146 | 6.77 to 6.90 | 1.16 | 0.15 | 0.906 | F 87% |
| 147 | 6.84 to 6.95 | 1.32 | 0.20 | 0.905 | F 87% |
| 148 | 6.88 to 6.98 | 1.21 | 0.18 | 0.903 | F 87% |
| 149 | 6.96 to 7.04 | 1.16 | 0.13 | 0.902 | F 87% |
| 150 | 7.03 to 7.09 | 1.18 | 0.13 | 0.900 | F 86% |
| 151 | 7.11 to 7.22 | 1.22 | 0.12 | 0.898 | F 86% |
| 152 | 7.17 to 7.27 | 1.18 | 0.09 | 0.896 | F 86% |
| 153 | 7.24 to 7.37 | 1.28 | 0.15 | 0.894 | F 85% |
| 154 | 7.33 to 7.50 | 1.10 | 0.22 | 0.890 | F 86% |
| 155 | 7.44 to 7.61 | 1.08 | 0.16 | 0.887 | F 88% |
| 156 | 7.57 to 7.66 | 1.15 | 0.25 | 0.885 | F 88% |
| 157 | 7.69 to 7.84 | 1.02 | 0.13 | 0.881 | F 88% |
| 158 | 7.77 to 7.93 | 0.88 | 0.19 | 0.878 | F 88% |
| 159 | 7.85 to 8.04 | 0.87 | 0.35 | 0.876 | F 88% |
| 160 | 8.07 to 8.30 | 0.49 | 0.10 | 0.869 | F 91% |
| 161 | 8.50 to 8.63 | 0.39 | 0.13 | 0.857 | F 96% |
| 162 | 8.57 to 8.68 | 0.30 | 0.09 | 0.855 | F 95% |
| 163 | 8.70 to 8.88 | 0.35 | 0.22 | 0.850 | F 95% |
| 164 | 8.91 to 8.98 | −0.28 | 0.25 | 0.846 | F 93% |
| 165 | 9.03 to 9.19 | −0.50 | 0.24 | 0.841 | F 93% |
| 166 | 9.09 to 9.27 | 0.29 | 0.37 | 0.838 | F 95% |
| 167 | 9.21 to 9.38 | 0.60 | 0.09 | 0.835 | F 94% |
| 168 | 9.45 to 9.57 | 0.70 | 0.11 | 0.828 | F 94% |
| 169 | 9.59 to 9.69 | 0.68 | 0.07 | 0.823 | F 96% |
| 170 | 9.67 to 9.76 | 0.82 | 0.08 | 0.821 | F 95% |
| 171 | 9.81 to 9.88 | 0.83 | 0.05 | 0.817 | F 95% |
| 172 | 9.93 to 10.03 | 0.76 | 0.03 | 0.812 | F 94% |
| 173 | 10.14 to 10.22 | 0.38 | 0.03 | 0.806 | F 91% |
| 174 | 10.30 to 10.38 | 0.59 | 0.08 | 0.800 | F 91% |
| 175 | 10.39 to 10.59 | 0.56 | 0.08 | 0.795 | F 92% |
| 176 | 10.52 to 10.72 | 0.61 | 0.08 | 0.791 | F 93% |
| 177 | 10.71 to 10.86 | 0.65 | 0.06 | 0.785 | F 93% |
| 178 | 10.77 to 11.03 | 0.65 | 0.05 | 0.782 | F 92% |
| 179 | 11.01 to 11.15 | 0.41 | 0.02 | 0.775 | F 93% |
| 180 | 11.16 to 11.49 | 0.34 | 0.08 | 0.766 | F 90% |
| 181 | 11.49 to 11.56 | 0.71 | 0.05 | 0.759 | F 92% |
| 182 | 11.57 to 11.70 | 0.57 | 0.07 | 0.756 | F 92% |
| 183 | 11.65 to 11.78 | 0.47 | 0.11 | 0.752 | F 91% |
| 184 | 11.79 to 11.88 | 0.58 | 0.04 | 0.748 | F 91% |
| 185 | 11.86 to 12.07 | 0.57 | 0.05 | 0.743 | F 91% |
| 186 | 12.07 to 12.12 | 0.59 | 0.02 | 0.739 | F 94% |
| 187 | 12.21 to 12.31 | 0.48 | 0.02 | 0.733 | F 90% |
| 188 | 12.47 to 12.60 | 0.42 | 0.02 | 0.723 | F 88% |
| 189 | 12.62 to 12.93 | 0.47 | 0.02 | 0.715 | F 89% |
| 190 | 13.02 to 13.15 | 0.43 | 0.01 | 0.703 | F 87% |
| 191 | 13.93 to 13.94 | 0.36 | 0.00 | 0.671 | F 100% |
| 192 | 14.26 to 14.30 | 0.44 | 0.00 | 0.659 | F 99% |

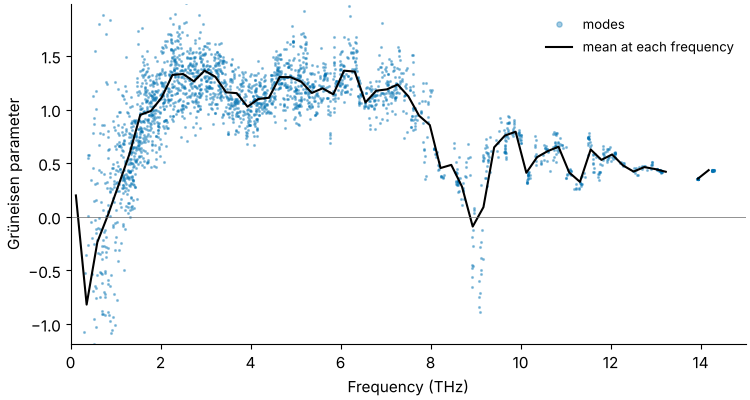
The volume Grüneisen parameters of 2,500 modes of S36 picked at random from the mesh, of which 21 lie outside the plot. A positive one softens as the crystal swells. Modes with a negative one hold 4.7% of the heat capacity at 300 K.

#### Expansion to first order

Warming at a fixed cell builds up a thermal pressure, positive in compression, whose slope with temperature is Σ c·γᵢ/V over the modes, where c is a mode's heat capacity. Letting the cell yield turns that into α = S·Σ c·γ/V. At 300 K, Cv = 2.8012 k per atom and V = 19.171 Å³ per atom, so Cv/V = 2.0173 MPa/K.

| Direction | γ, weighted by heat capacity | Thermal pressure's slope (MPa/K) | α (10⁻⁶/K) |
| --- | --- | --- | --- |
| xx | 0.753 | 1.520 | 6.06 |
| yy | 1.010 | 2.037 | 22.51 |
| zz | 1.087 | 2.192 | 34.12 |
| yz | 0.057 | 0.115 | −1.38 |
| xz | 0.094 | 0.190 | 7.43 |
| xy | −0.051 | −0.102 | −9.26 |

The first three add up to a volume coefficient of 62.7×10⁻⁶/K, and the shears are engineering strains. The tensor's principal values are 4.5, 23.5, 34.7×10⁻⁶/K. Zero-point motion alone swells the static cell by 0.73% in volume. The heat capacity at constant pressure adds T·V·α·C·α, which is 0.0550 k per atom at 300 K.

| T (K) | γ = αBV/Cv | α along a (10⁻⁶/K) | along b | along c | α volume | Volume over the static one (%) | Cp (J/(K mol of atoms)) |
| --- | --- | --- | --- | --- | --- | --- | --- |
| 30 | 0.697 | −5.05 | 4.39 | 9.02 | 11.37 | 0.743 | 5.557 |
| 40 | 0.802 | −4.59 | 6.66 | 12.63 | 18.31 | 0.758 | 7.775 |
| 50 | 0.861 | −3.73 | 8.71 | 15.83 | 24.62 | 0.780 | 9.748 |
| 75 | 0.923 | −1.27 | 12.76 | 21.83 | 36.97 | 0.858 | 13.688 |
| 100 | 0.937 | 0.79 | 15.47 | 25.59 | 45.18 | 0.961 | 16.502 |
| 125 | 0.937 | 2.31 | 17.27 | 27.99 | 50.63 | 1.081 | 18.525 |
| 150 | 0.934 | 3.39 | 18.49 | 29.58 | 54.34 | 1.213 | 19.996 |
| 200 | 0.926 | 4.75 | 19.94 | 31.44 | 58.82 | 1.497 | 21.902 |
| 250 | 0.920 | 5.52 | 20.73 | 32.44 | 61.25 | 1.798 | 23.027 |
| 300 | 0.917 | 5.98 | 21.19 | 33.02 | 62.69 | 2.108 | 23.747 |
| 350 | 0.914 | 6.27 | 21.48 | 33.39 | 63.61 | 2.424 | 24.244 |
| 400 | 0.912 | 6.47 | 21.68 | 33.63 | 64.23 | 2.743 | 24.609 |
| 450 | 0.911 | 6.61 | 21.82 | 33.80 | 64.66 | 3.066 | 24.892 |
| 500 | 0.910 | 6.71 | 21.92 | 33.93 | 64.98 | 3.390 | 25.122 |
| 600 | 0.909 | 6.85 | 22.05 | 34.09 | 65.40 | 4.042 | 25.486 |
| 700 | 0.908 | 6.93 | 22.13 | 34.19 | 65.65 | 4.697 | 25.776 |
| 800 | 0.908 | 6.99 | 22.19 | 34.26 | 65.82 | 5.355 | 26.024 |

Under 30 K the mesh is too coarse for the few modes that count. By 900 K the strain from warming has passed 1.7% in the mean or 3% in one direction, and a theory of first order gives no value.

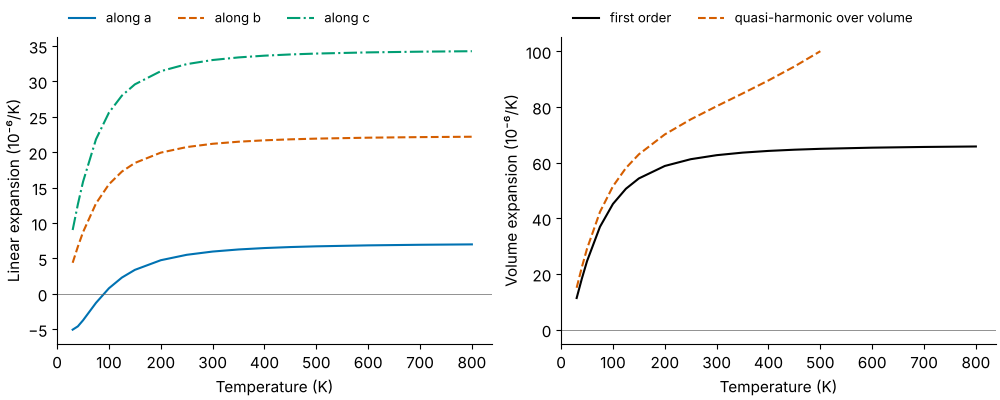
The coefficients of thermal expansion of S36, along the conventional cell's axes to first order (left) and of its volume (right). The first-order curves end before the strain from warming passes 1.7% in the mean or 3% in one direction. The quasi-harmonic curve ends where its least free energy leaves the volumes in the fit, or at 1,000 K.

#### The quasi-harmonic approximation over volume

At each of these volumes the cell's shape and the atoms were relaxed in the static potential, and the phonons were calculated again. Energies are in meV per atom, the static one being measured from the static minimum.

| Change (%) | Volume (Å³/atom) | Static energy | Static pressure (GPa) | Lowest mode (THz) | Mean (THz) | Phonons' free energy at 0 K | 300 K | 600 K | 900 K | In the fit |
| --- | --- | --- | --- | --- | --- | --- | --- | --- | --- | --- |
| −3.5 | 18.500 | 2.13 | 0.933 | 0.14 | 4.978 | 30.88 | −34.87 | −181.63 | −368.02 | no |
| −2.0 | 18.788 | 0.73 | 0.624 | 0.13 | 4.943 | 30.67 | −35.72 | −183.27 | −370.46 | yes |
| −1.0 | 18.979 | 0.18 | 0.305 | 0.13 | 4.900 | 30.40 | −36.39 | −184.54 | −372.36 | yes |
| 0.0 | 19.171 | 0.00 | 0.000 | 0.14 | 4.858 | 30.13 | −37.12 | −185.94 | −374.43 | yes |
| 1.0 | 19.363 | 0.17 | −0.285 | 0.14 | 4.815 | 29.87 | −37.94 | −187.53 | −376.80 | yes |
| 2.0 | 19.554 | 0.67 | −0.545 | 0.13 | 4.776 | 29.63 | −38.76 | −189.11 | −379.15 | yes |
| 3.5 | 19.842 | 1.95 | −0.866 | 0.13 | 4.727 | 29.32 | −39.80 | −191.13 | −382.17 | yes |
| 5.0 | 20.130 | 3.78 | −1.171 | 0.12 | 4.677 | 29.01 | −40.93 | −193.32 | −385.43 | yes |
| 7.0 | 20.513 | 7.02 | −1.520 | 0.10i | 4.614 | 28.62 | −42.59 | −196.52 | −390.16 | no |
| 9.5 | 20.992 | 11.67 | −1.769 | 0.12 | 4.575 | 28.38 | −42.86 | −197.03 | −390.95 | no |

Modes that are imaginary or under 0.1 THz are left out of the sums, and take their entropy with them. So the fit uses the longest run of volumes round the static one in which a real lowest mode keeps a third of its frequency, the share that is left out changes by under 0.05%, the cell relaxed, and the results lie on smooth curves.

The static energy is fitted by a third-order Birch–Murnaghan curve, which gives the calculated pressures within 0.02 GPa, and the phonons' free energy by a parabola, which misses it at 300 K by at most 0.072 meV per atom. Their sum F is least at the equilibrium volume. There B = V·∂²F/∂V², α = (∂s/∂V)/B with s the entropy, and Cp = Cv + T·V·B·α².

| T (K) | Volume (Å³/atom) | B (GPa) | α volume (10⁻⁶/K) | The same to first order | Cp (J/(K mol of atoms)) |
| --- | --- | --- | --- | --- | --- |
| 0 | 19.3080 | 28.8 | 0.0 | 0.0 | 0.000 |
| 50 | 19.3197 | 28.3 | 29.1 | 24.6 | 9.830 |
| 75 | 19.3372 | 27.9 | 42.3 | 37.0 | 13.778 |
| 100 | 19.3600 | 27.5 | 51.5 | 45.2 | 16.592 |
| 125 | 19.3865 | 27.1 | 58.1 | 50.6 | 18.613 |
| 150 | 19.4160 | 26.6 | 63.0 | 54.3 | 20.083 |
| 200 | 19.4811 | 25.7 | 70.2 | 58.8 | 21.995 |
| 250 | 19.5522 | 24.8 | 75.6 | 61.3 | 23.137 |
| 300 | 19.6284 | 23.9 | 80.3 | 62.7 | 23.886 |
| 350 | 19.7096 | 22.9 | 84.9 | 63.6 | 24.425 |
| 400 | 19.7958 | 21.9 | 89.6 | 64.2 | 24.849 |
| 450 | 19.8870 | 20.9 | 94.6 | 64.7 | 25.209 |
| 500 | 19.9840 | 19.9 | 100.1 | 65.0 | 25.538 |

By 600 K the least free energy has left the volumes in the fit, and no value is given.

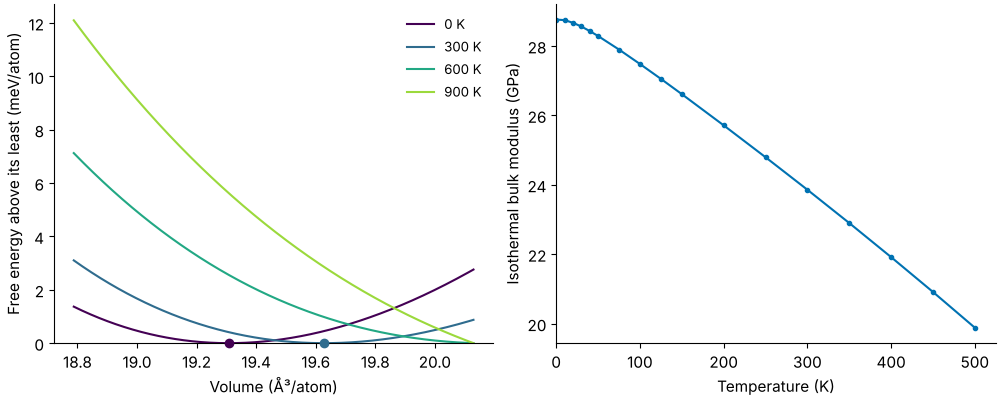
The fitted quasi-harmonic free energy of S36 against volume, each curve measured from its own lowest value, with a dot on each minimum that lies inside the range (left). The bulk modulus is the curvature at the minimum (right).

#### Error bars

The first-order calculation was repeated with a supercell of 960 atoms, a mesh of 8×4×4 and strains of ±1.0%. Its lowest mode is 0.17 THz. At 300 K the two runs give the following.

| Run | α along a (10⁻⁶/K) | along b | along c | α volume | γ = αBV/Cv | Static B (GPa) | Cp (J/(K mol of atoms)) | Entropy (J/(K mol of atoms)) |
| --- | --- | --- | --- | --- | --- | --- | --- | --- |
| Main | 5.98 | 21.19 | 33.02 | 62.69 | 0.92 | 29.49 | 23.75 | 38.65 |
| Repeated | 13.61 | 20.55 | 26.22 | 65.63 | 0.96 | 29.43 | 23.78 | 38.65 |

The fit over volume was repeated without an outer volume.

| Fit | B (GPa) | α volume (10⁻⁶/K) |
| --- | --- | --- |
| All volumes | 23.86 | 80.29 |
| Without the smallest | 25.00 | 76.82 |
| Without the largest | 23.51 | 83.23 |

| Value | Source | Arithmetic | Change |
| --- | --- | --- | --- |
| Volume expansion, first order (10⁻⁶/K) | supercell, mesh and strain | 65.63 − 62.69 | 2.94 |
| Volume expansion, first order (10⁻⁶/K) | the two theories | 80.29 − 62.69 | 17.60 |
| Volume expansion, quasi-harmonic over volume (10⁻⁶/K) | the two theories | 62.69 − 80.29 | −17.60 |
| Volume expansion, quasi-harmonic over volume (10⁻⁶/K) | the fit's range | 76.82 − 80.29 | −3.47 |
| Grüneisen parameter, αBV/Cv | supercell, mesh and strain | 0.96 − 0.92 | 0.04 |
| Grüneisen parameter, αBV/Cv | the two theories | 17.60 × 0.0146, which is BV/Cv in 10⁶ K | 0.26 |
| Cp (J/(K mol of atoms)) | supercell, mesh and strain | 23.78 − 23.75 | 0.03 |
| Cp (J/(K mol of atoms)) | the expansion's bar | 2 × 17.84/62.69 × 0.46, which is Cp − Cv | 0.26 |
| Vibrational entropy (J/(K mol of atoms)) | supercell, mesh and strain | 38.65 − 38.65 | 0.00 |
| Static bulk modulus (GPa) | supercell, mesh and strain | 29.43 − 29.49 | −0.06 |
| Bulk modulus, quasi-harmonic over volume (GPa) | the fit's range | 25.00 − 23.86 | 1.14 |

A value's bar is the root of the sum of the squares of its changes, and at least one in the last place that is printed.

### The polymorph's values

| At 300 K | Value | Error bar | The bar covers |
| --- | --- | --- | --- |
| Volume expansion, first order (10⁻⁶/K) | 62.7 | ±17.8 | supercell, mesh and strain; the two theories |
| Volume expansion, quasi-harmonic over volume (10⁻⁶/K) | 80.3 | ±17.9 | the two theories; the fit's range |
| Grüneisen parameter, αBV/Cv | 0.92 | ±0.26 | supercell, mesh and strain; the two theories |
| Cp (J/(K mol of atoms)) | 23.75 | ±0.26 | supercell, mesh and strain; the expansion's bar |
| Vibrational entropy (J/(K mol of atoms)) | 38.65 | ±0.01 | supercell, mesh and strain |
| Static bulk modulus (GPa) | 29.5 | ±0.1 | supercell, mesh and strain |
| Bulk modulus, quasi-harmonic over volume (GPa) | 23.9 | ±1.1 | the fit's range |
| Cp (J/(g K)) | 0.283 | ±0.003 | supercell, mesh and strain; the expansion's bar |
| Debye temperature of the hot limit, from the mean square frequency (K) | 364 | not calculated | nothing |

The linear expansion of S36 at 300 K, to first order and in 10⁻⁶/K, is:

| Run | Along a | Along b | Along c | Least principal value | Middle | Greatest |
| --- | --- | --- | --- | --- | --- | --- |
| Main | 6.0 | 21.2 | 33.0 | 4.5 | 23.5 | 34.7 |
| Repeated with other settings | 13.6 | 20.6 | 26.2 | 4.1 | 25.5 | 36.0 |

As a test, six supercells were drawn from the harmonic phonons' own distribution of displacements, with zero-point motion. This is the rms force that the harmonic constants miss in them, as a share of the whole, at the first of 100, 300 and 600 K where it passes 40%. The test's supercell is smaller than the phonons', and has harmonic constants of its own. A large share need not shift an element's mean frequency much.

| T (K) | All atoms of S36 | F | K | Rb | Au | Hg | Tl |
| --- | --- | --- | --- | --- | --- | --- | --- |
| 300 | 42% | 42% | 45% | 48% | 37% | 47% | 38% |

No bar covers anharmonicity beyond the quasi-harmonic level or the functional's error. Over all directions, the two runs' linear expansions of S36 differ by up to 17.1 × 10⁻⁶/K, or 57% of the range of the main run's principal values, so the anisotropy isn't resolved. For these phonons DFT's structure of S36 was relaxed afresh in the learned potential, which changed it by 1.5% in volume and up to 1.04 Å in an atom's place. The phonons are those of the result, which can differ from the search's structure too. In S36 42% of the rms force at 300 K isn't harmonic, so its values at that temperature and above are rough. No separate long-range electric term is added to the phonons, so the splitting of longitudinal from transverse optical modes is missing at Γ and rough near it. Values above room temperature assume that the phase survives. The electrons' heat capacity is left out.

The route over volume fits a parabola to the phonons' free energy and entropy. On the same volumes, other polynomials give:

| T (K) | Fit | Volume expansion (10⁻⁶/K) | Bulk modulus (GPa) |
| --- | --- | --- | --- |
| 300 | Parabola, as above | 80.3 | 23.9 |
| 300 | Cubic | 78.1 | 25.3 |
| 300 | Quartic | 67.1 | 28.1 |

So these quasi-harmonic values hang on the fit's order, which no bar covers. The higher orders also follow the noise more, so they don't replace the parabola's.

## Thermal conductivity of the lattice of polymorph S36

The phonons here are calculated in the learned interatomic potential that was used for the structure search.

Phonons carry heat in two ways. Each mode travels as a particle until it is scattered, which gives κ = Σ c·v·v·τ/V from its heat capacity c, group velocity v and lifetime τ. Where branches lie closer together than their widths, heat also passes between them like a wave. That second part, the coherence, comes from the terms of the Green–Kubo formula that join two different branches at one wave vector, each weighted by a Lorentzian of their difference in frequency with the sum of their widths. It is negligible in simple crystals, but its share grows with temperature, and it can dominate in large or soft cells. Both need the modes' widths, and so the cubic part of the energy.

### Polymorph S36

The structure (64 atoms in the primitive cell) is at rest in the potential, and its harmonic constants come from a supercell of 1920 atoms.

#### How anharmonic it is

Six supercells were drawn at each temperature from the harmonic phonons' own distribution of displacements, with zero-point motion and without modes under 0.3 THz. The measure is the rms of the force that the harmonic constants miss, over the rms of the whole force. The test's supercell is smaller than the phonons', and has harmonic constants of its own. Perturbation theory is taken here to be rough where that passes 0.4.

| T (K) | All atoms | F | K | Rb | Au | Hg | Tl |
| --- | --- | --- | --- | --- | --- | --- | --- |
| 100 | 0.256 | 0.260 | 0.329 | 0.301 | 0.209 | 0.267 | 0.237 |
| 300 | 0.419 | 0.419 | 0.448 | 0.476 | 0.375 | 0.471 | 0.378 |
| 600 | 0.757 | 0.807 | 0.904 | 0.803 | 0.537 | 0.671 | 0.533 |

#### Third-order force constants

Each atom of the primitive cell was moved by ±0.03 Å along each axis, together with each atom within 5.95 Å of it, in a supercell of 192 atoms. That took 104,904 supercells. From the force F on a third atom, Φ = −[F(+,+) − F(+,−) − F(−,+) + F(−,−)]/(4h²), where h is the step. The constants were kept for the 64,870 ordered sets of three atoms, the first in the primitive cell, that all lie within that range of one another. They should not depend on the order of the three, and averaging over the orders changed them by 1.04%. They should also sum to zero over any one atom, since moving the whole crystal costs nothing. The cut-off breaks that rule slightly, and restoring it changed them by 0.89%.

#### Widths

A mode decays into two others, or merges with one, at a rate given by the golden rule, and its width is that rate over 2π. The sum runs over a mesh of 72 wave vectors, of which 38 are distinct, with tetrahedra for the conservation of energy. Natural isotopes add a width that doesn't depend on temperature. Widths here are full widths in THz, and a lifetime is τ = 1/(2π × width). These are the optical modes at Γ. The rule fails for a mode that is wider than its frequency, and overstates the isotopes' width in a flat branch. No separate long-range electric term is added to the phonons, so the splitting of longitudinal from transverse optical modes is missing at Γ and rough near it.

| Mode | THz | Width at 100 K | 300 K | 600 K | From isotopes | Lifetime at 300 K (ps) |
| --- | --- | --- | --- | --- | --- | --- |
| 4 | 0.60 | 0.0581 | 0.1864 | 0.3756 | 0.0000 | 0.854 |
| 5 | 0.67 | 0.0269 | 0.0889 | 0.1798 | 0.0000 | 1.79 |
| 6 | 0.69 | 0.0596 | 0.1922 | 0.3877 | 0.0000 | 0.828 |
| 7 | 0.74 | 0.0274 | 0.0906 | 0.1835 | 0.0000 | 1.76 |
| 8 | 0.78 | 0.0241 | 0.0789 | 0.1595 | 0.0000 | 2.02 |
| 9 | 0.80 | 0.0404 | 0.1317 | 0.2659 | 0.0000 | 1.21 |
| 10 | 0.89 | 0.0492 | 0.1601 | 0.3232 | 0.0000 | 0.994 |
| 11 | 0.95 | 0.0646 | 0.2086 | 0.4207 | 0.0000 | 0.763 |
| 12 | 1.00 | 0.0751 | 0.2427 | 0.4894 | 0.0001 | 0.656 |
| 13 | 1.03 | 0.0293 | 0.0974 | 0.1971 | 0.0000 | 1.63 |
| 14 | 1.05 | 0.0418 | 0.1352 | 0.2727 | 0.0001 | 1.18 |
| 15 | 1.09 | 0.0404 | 0.1335 | 0.2700 | 0.0000 | 1.19 |
| 16 | 1.11 | 0.0296 | 0.0980 | 0.1984 | 0.0000 | 1.62 |
| 17 | 1.18 | 0.0353 | 0.1161 | 0.2347 | 0.0000 | 1.37 |
| 18 | 1.20 | 0.0607 | 0.1962 | 0.3956 | 0.0001 | 0.811 |
| 19 | 1.23 | 0.0304 | 0.1009 | 0.2042 | 0.0000 | 1.58 |
| 20 | 1.25 | 0.0470 | 0.1541 | 0.3113 | 0.0001 | 1.03 |
| 21 | 1.28 | 0.0456 | 0.1497 | 0.3024 | 0.0001 | 1.06 |
| 22 | 1.31 | 0.0329 | 0.1081 | 0.2185 | 0.0001 | 1.47 |
| 23 | 1.35 | 0.0306 | 0.1011 | 0.2045 | 0.0001 | 1.57 |
| 24 | 1.37 | 0.0416 | 0.1355 | 0.2736 | 0.0001 | 1.17 |
| 25 | 1.39 | 0.0571 | 0.1855 | 0.3743 | 0.0001 | 0.857 |
| 26 | 1.46 | 0.0538 | 0.1737 | 0.3503 | 0.0001 | 0.916 |
| 27 | 1.51 | 0.0586 | 0.1877 | 0.3785 | 0.0000 | 0.848 |
| 28 | 1.54 | 0.0749 | 0.2426 | 0.4894 | 0.0001 | 0.656 |
| 29 | 1.55 | 0.1001 | 0.3229 | 0.6509 | 0.0002 | 0.493 |
| 30 | 1.58 | 0.0668 | 0.2163 | 0.4365 | 0.0002 | 0.735 |
| 31 | 1.62 | 0.0747 | 0.2366 | 0.4762 | 0.0000 | 0.673 |
| 32 | 1.63 | 0.0661 | 0.2135 | 0.4305 | 0.0002 | 0.745 |
| 33 | 1.67 | 0.0805 | 0.2573 | 0.5183 | 0.0000 | 0.618 |
| 34 | 1.71 | 0.0687 | 0.2218 | 0.4476 | 0.0000 | 0.717 |
| 35 | 1.74 | 0.0888 | 0.2864 | 0.5775 | 0.0001 | 0.556 |
| 36 | 1.78 | 0.0596 | 0.1897 | 0.3821 | 0.0001 | 0.839 |
| 37 | 1.81 | 0.0634 | 0.2037 | 0.4106 | 0.0001 | 0.781 |
| 38 | 1.83 | 0.0655 | 0.2110 | 0.4257 | 0.0002 | 0.754 |
| 39 | 1.86 | 0.0754 | 0.2454 | 0.4952 | 0.0000 | 0.649 |
| 40 | 1.88 | 0.0902 | 0.2901 | 0.5850 | 0.0001 | 0.548 |
| 41 | 1.91 | 0.1016 | 0.3249 | 0.6547 | 0.0002 | 0.490 |
| 42 | 1.95 | 0.1201 | 0.3797 | 0.7646 | 0.0002 | 0.419 |
| 43 | 1.97 | 0.0594 | 0.1907 | 0.3843 | 0.0001 | 0.834 |
| 44 | 2.04 | 0.0756 | 0.2415 | 0.4866 | 0.0001 | 0.659 |
| 45 | 2.12 | 0.1107 | 0.3507 | 0.7058 | 0.0002 | 0.454 |
| 46 | 2.13 | 0.1043 | 0.3312 | 0.6670 | 0.0003 | 0.480 |
| 47 | 2.16 | 0.0886 | 0.2872 | 0.5795 | 0.0002 | 0.554 |
| 48 | 2.18 | 0.0942 | 0.3007 | 0.6057 | 0.0002 | 0.529 |
| 49 | 2.19 | 0.1113 | 0.3535 | 0.7117 | 0.0002 | 0.450 |
| 50 | 2.23 | 0.1439 | 0.4586 | 0.9239 | 0.0003 | 0.347 |
| 51 | 2.24 | 0.1042 | 0.3362 | 0.6781 | 0.0002 | 0.473 |
| 52 | 2.28 | 0.1216 | 0.3897 | 0.7856 | 0.0003 | 0.408 |
| 53 | 2.31 | 0.1346 | 0.4226 | 0.8499 | 0.0002 | 0.376 |
| 54 | 2.34 | 0.1324 | 0.4189 | 0.8430 | 0.0003 | 0.380 |
| 55 | 2.39 | 0.2417 | 0.7630 | 1.5352 | 0.0001 | 0.209 |
| 56 | 2.40 | 0.1787 | 0.5640 | 1.1352 | 0.0005 | 0.282 |
| 57 | 2.45 | 0.0937 | 0.3030 | 0.6115 | 0.0001 | 0.525 |
| 58 | 2.48 | 0.1058 | 0.3332 | 0.6701 | 0.0003 | 0.477 |
| 59 | 2.50 | 0.0914 | 0.2920 | 0.5885 | 0.0008 | 0.544 |
| 60 | 2.53 | 0.2867 | 0.8928 | 1.7938 | 0.0002 | 0.178 |
| 61 | 2.59 | 0.1024 | 0.3259 | 0.6564 | 0.0006 | 0.487 |
| 62 | 2.63 | 0.1478 | 0.4693 | 0.9452 | 0.0007 | 0.339 |
| 63 | 2.65 | 0.1130 | 0.3600 | 0.7252 | 0.0001 | 0.442 |
| 64 | 2.71 | 0.1727 | 0.5402 | 1.0862 | 0.0006 | 0.294 |
| 65 | 2.77 | 0.0958 | 0.3026 | 0.6092 | 0.0004 | 0.525 |
| 66 | 2.79 | 0.1268 | 0.4019 | 0.8092 | 0.0002 | 0.396 |
| 67 | 2.87 | 0.1451 | 0.4546 | 0.9144 | 0.0007 | 0.350 |
| 68 | 2.89 | 0.1685 | 0.5343 | 1.0762 | 0.0002 | 0.298 |
| 69 | 2.93 | 0.1108 | 0.3474 | 0.6987 | 0.0003 | 0.458 |
| 70 | 2.95 | 0.2007 | 0.6340 | 1.2762 | 0.0003 | 0.251 |
| 71 | 3.00 | 0.2004 | 0.6257 | 1.2577 | 0.0002 | 0.254 |
| 72 | 3.02 | 0.1600 | 0.5074 | 1.0219 | 0.0003 | 0.313 |
| 73 | 3.06 | 0.1378 | 0.4255 | 0.8544 | 0.0002 | 0.374 |
| 74 | 3.07 | 0.1409 | 0.4405 | 0.8858 | 0.0006 | 0.361 |
| 75 | 3.13 | 0.2347 | 0.7221 | 1.4492 | 0.0005 | 0.220 |
| 76 | 3.15 | 0.1552 | 0.4971 | 1.0024 | 0.0002 | 0.320 |
| 77 | 3.17 | 0.1261 | 0.3990 | 0.8032 | 0.0009 | 0.398 |
| 78 | 3.28 | 0.1542 | 0.4790 | 0.9625 | 0.0002 | 0.332 |
| 79 | 3.31 | 0.1829 | 0.5706 | 1.1471 | 0.0004 | 0.279 |
| 80 | 3.32 | 0.1808 | 0.5709 | 1.1498 | 0.0002 | 0.279 |
| 81 | 3.38 | 0.1136 | 0.3612 | 0.7279 | 0.0003 | 0.440 |
| 82 | 3.42 | 0.1995 | 0.6329 | 1.2751 | 0.0002 | 0.251 |
| 83 | 3.44 | 0.1098 | 0.3521 | 0.7103 | 0.0002 | 0.452 |
| 84 | 3.52 | 0.1173 | 0.3656 | 0.7355 | 0.0003 | 0.435 |
| 85 | 3.56 | 0.1364 | 0.4257 | 0.8563 | 0.0007 | 0.373 |
| 86 | 3.62 | 0.1207 | 0.3878 | 0.7827 | 0.0010 | 0.409 |
| 87 | 3.63 | 0.1918 | 0.5937 | 1.1930 | 0.0003 | 0.268 |
| 88 | 3.71 | 0.2838 | 0.8743 | 1.7556 | 0.0019 | 0.182 |
| 89 | 3.74 | 0.1458 | 0.4612 | 0.9292 | 0.0002 | 0.345 |
| 90 | 3.82 | 0.1605 | 0.5009 | 1.0076 | 0.0001 | 0.318 |
| 91 | 3.85 | 0.1897 | 0.5923 | 1.1919 | 0.0003 | 0.269 |
| 92 | 3.87 | 0.1571 | 0.4956 | 0.9983 | 0.0001 | 0.321 |
| 93 | 3.93 | 0.1475 | 0.4567 | 0.9179 | 0.0002 | 0.348 |
| 94 | 4.03 | 0.1745 | 0.5417 | 1.0891 | 0.0001 | 0.294 |
| 95 | 4.08 | 0.1840 | 0.5683 | 1.1424 | 0.0002 | 0.280 |
| 96 | 4.11 | 0.1829 | 0.5593 | 1.1229 | 0.0022 | 0.283 |
| 97 | 4.13 | 0.1859 | 0.5851 | 1.1789 | 0.0005 | 0.272 |
| 98 | 4.14 | 0.1736 | 0.5404 | 1.0875 | 0.0005 | 0.294 |
| 99 | 4.21 | 0.1785 | 0.5447 | 1.0935 | 0.0005 | 0.292 |
| 100 | 4.26 | 0.1698 | 0.5298 | 1.0668 | 0.0001 | 0.300 |
| 101 | 4.28 | 0.1686 | 0.5374 | 1.0855 | 0.0003 | 0.296 |
| 102 | 4.31 | 0.2286 | 0.6870 | 1.3767 | 0.0004 | 0.232 |
| 103 | 4.37 | 0.1675 | 0.5170 | 1.0399 | 0.0006 | 0.307 |
| 104 | 4.45 | 0.1874 | 0.5812 | 1.1693 | 0.0030 | 0.272 |
| 105 | 4.55 | 0.1709 | 0.5335 | 1.0739 | 0.0006 | 0.298 |
| 106 | 4.62 | 0.1711 | 0.5281 | 1.0617 | 0.0004 | 0.301 |
| 107 | 4.62 | 0.1647 | 0.5144 | 1.0364 | 0.0004 | 0.309 |
| 108 | 4.67 | 0.1562 | 0.4813 | 0.9679 | 0.0002 | 0.331 |
| 109 | 4.71 | 0.1787 | 0.5593 | 1.1268 | 0.0002 | 0.284 |
| 110 | 4.80 | 0.2054 | 0.6233 | 1.2512 | 0.0003 | 0.255 |
| 111 | 4.86 | 0.1483 | 0.4514 | 0.9066 | 0.0002 | 0.352 |
| 112 | 4.90 | 0.1820 | 0.5727 | 1.1550 | 0.0002 | 0.278 |
| 113 | 4.90 | 0.1763 | 0.5422 | 1.0900 | 0.0002 | 0.293 |
| 114 | 4.98 | 0.1323 | 0.4248 | 0.8593 | 0.0010 | 0.374 |
| 115 | 5.02 | 0.1609 | 0.5039 | 1.0156 | 0.0009 | 0.315 |
| 116 | 5.07 | 0.1983 | 0.6031 | 1.2110 | 0.0004 | 0.264 |
| 117 | 5.08 | 0.1909 | 0.5825 | 1.1705 | 0.0010 | 0.273 |
| 118 | 5.12 | 0.1910 | 0.5955 | 1.1998 | 0.0004 | 0.267 |
| 119 | 5.22 | 0.2331 | 0.7149 | 1.4387 | 0.0002 | 0.223 |
| 120 | 5.24 | 0.2204 | 0.6787 | 1.3654 | 0.0005 | 0.234 |
| 121 | 5.26 | 0.1886 | 0.5860 | 1.1809 | 0.0005 | 0.271 |
| 122 | 5.30 | 0.1235 | 0.3790 | 0.7625 | 0.0001 | 0.420 |
| 123 | 5.32 | 0.1765 | 0.5514 | 1.1114 | 0.0001 | 0.289 |
| 124 | 5.41 | 0.1340 | 0.4150 | 0.8356 | 0.0005 | 0.383 |
| 125 | 5.44 | 0.1812 | 0.5513 | 1.1088 | 0.0007 | 0.288 |
| 126 | 5.48 | 0.1681 | 0.5188 | 1.0460 | 0.0004 | 0.306 |
| 127 | 5.57 | 0.2296 | 0.7159 | 1.4430 | 0.0004 | 0.222 |
| 128 | 5.66 | 0.2318 | 0.7027 | 1.4110 | 0.0006 | 0.226 |
| 129 | 5.71 | 0.2159 | 0.6574 | 1.3208 | 0.0006 | 0.242 |
| 130 | 5.77 | 0.2424 | 0.7369 | 1.4802 | 0.0004 | 0.216 |
| 131 | 5.81 | 0.2516 | 0.7890 | 1.5938 | 0.0003 | 0.202 |
| 132 | 5.87 | 0.2277 | 0.6802 | 1.3640 | 0.0001 | 0.234 |
| 133 | 5.89 | 0.2118 | 0.6533 | 1.3167 | 0.0001 | 0.244 |
| 134 | 6.01 | 0.2399 | 0.7202 | 1.4469 | 0.0008 | 0.221 |
| 135 | 6.08 | 0.2077 | 0.6304 | 1.2680 | 0.0003 | 0.252 |
| 136 | 6.11 | 0.2093 | 0.6427 | 1.2946 | 0.0000 | 0.248 |
| 137 | 6.20 | 0.2439 | 0.7380 | 1.4852 | 0.0017 | 0.215 |
| 138 | 6.23 | 0.2413 | 0.7230 | 1.4495 | 0.0001 | 0.220 |
| 139 | 6.38 | 0.2056 | 0.6094 | 1.2214 | 0.0002 | 0.261 |
| 140 | 6.43 | 0.2382 | 0.6827 | 1.3623 | 0.0012 | 0.233 |
| 141 | 6.55 | 0.2455 | 0.7352 | 1.4757 | 0.0003 | 0.216 |
| 142 | 6.60 | 0.2124 | 0.6215 | 1.2434 | 0.0002 | 0.256 |
| 143 | 6.64 | 0.1762 | 0.5208 | 1.0455 | 0.0003 | 0.305 |
| 144 | 6.66 | 0.2221 | 0.6533 | 1.3098 | 0.0003 | 0.244 |
| 145 | 6.75 | 0.2013 | 0.5885 | 1.1787 | 0.0003 | 0.270 |
| 146 | 6.78 | 0.2573 | 0.7648 | 1.5341 | 0.0002 | 0.208 |
| 147 | 6.85 | 0.2041 | 0.6043 | 1.2156 | 0.0001 | 0.263 |
| 148 | 6.90 | 0.2278 | 0.6465 | 1.2887 | 0.0001 | 0.246 |
| 149 | 7.02 | 0.2181 | 0.6297 | 1.2580 | 0.0001 | 0.253 |
| 150 | 7.05 | 0.2466 | 0.7287 | 1.4606 | 0.0001 | 0.218 |
| 151 | 7.11 | 0.2425 | 0.6935 | 1.3854 | 0.0000 | 0.229 |
| 152 | 7.16 | 0.2520 | 0.7227 | 1.4428 | 0.0001 | 0.220 |
| 153 | 7.30 | 0.3313 | 0.9825 | 1.9675 | 0.0009 | 0.162 |
| 154 | 7.34 | 0.2896 | 0.8268 | 1.6488 | 0.0001 | 0.192 |
| 155 | 7.45 | 0.2943 | 0.8018 | 1.5903 | 0.0003 | 0.198 |
| 156 | 7.61 | 0.2445 | 0.6712 | 1.3326 | 0.0004 | 0.237 |
| 157 | 7.69 | 0.2757 | 0.8117 | 1.6243 | 0.0000 | 0.196 |
| 158 | 7.78 | 0.2986 | 0.8282 | 1.6457 | 0.0005 | 0.192 |
| 159 | 7.94 | 0.3562 | 0.9590 | 1.8974 | 0.0000 | 0.166 |
| 160 | 8.06 | 0.4435 | 1.2153 | 2.4123 | 0.0000 | 0.131 |
| 161 | 8.49 | 0.2178 | 0.6402 | 1.2836 | 0.0000 | 0.249 |
| 162 | 8.58 | 0.1999 | 0.5613 | 1.1173 | 0.0000 | 0.284 |
| 163 | 8.69 | 0.3818 | 1.0460 | 2.0744 | 0.0000 | 0.152 |
| 164 | 8.95 | 0.2339 | 0.6392 | 1.2685 | 0.0001 | 0.249 |
| 165 | 9.03 | 0.1845 | 0.5137 | 1.0230 | 0.0000 | 0.310 |
| 166 | 9.09 | 0.2207 | 0.5906 | 1.1697 | 0.0001 | 0.269 |
| 167 | 9.26 | 0.3694 | 0.9479 | 1.8639 | 0.0000 | 0.168 |
| 168 | 9.52 | 0.2265 | 0.5940 | 1.1735 | 0.0000 | 0.268 |
| 169 | 9.59 | 0.2438 | 0.6347 | 1.2505 | 0.0000 | 0.251 |
| 170 | 9.68 | 0.2280 | 0.6240 | 1.2390 | 0.0000 | 0.255 |
| 171 | 9.83 | 0.1794 | 0.4912 | 0.9760 | 0.0000 | 0.324 |
| 172 | 10.01 | 0.3074 | 0.7847 | 1.5436 | 0.0001 | 0.203 |
| 173 | 10.14 | 0.1925 | 0.5264 | 1.0441 | 0.0000 | 0.302 |
| 174 | 10.33 | 0.2101 | 0.5497 | 1.0838 | 0.0004 | 0.289 |
| 175 | 10.38 | 0.1832 | 0.4813 | 0.9498 | 0.0000 | 0.331 |
| 176 | 10.54 | 0.2124 | 0.5607 | 1.1071 | 0.0001 | 0.284 |
| 177 | 10.81 | 0.2262 | 0.5675 | 1.1125 | 0.0000 | 0.280 |
| 178 | 11.00 | 0.2611 | 0.6479 | 1.2676 | 0.0000 | 0.246 |
| 179 | 11.08 | 0.2287 | 0.5692 | 1.1135 | 0.0001 | 0.280 |
| 180 | 11.49 | 0.2415 | 0.5841 | 1.1378 | 0.0000 | 0.272 |
| 181 | 11.54 | 0.2240 | 0.5233 | 1.0154 | 0.0000 | 0.304 |
| 182 | 11.63 | 0.2262 | 0.5243 | 1.0155 | 0.0001 | 0.303 |
| 183 | 11.74 | 0.2005 | 0.5041 | 0.9882 | 0.0001 | 0.316 |
| 184 | 11.82 | 0.2019 | 0.4687 | 0.9086 | 0.0001 | 0.339 |
| 185 | 12.03 | 0.2271 | 0.5203 | 1.0055 | 0.0000 | 0.306 |
| 186 | 12.09 | 0.2826 | 0.6341 | 1.2216 | 0.0003 | 0.251 |
| 187 | 12.20 | 0.2075 | 0.4804 | 0.9305 | 0.0000 | 0.331 |
| 188 | 12.61 | 0.1688 | 0.3849 | 0.7435 | 0.0000 | 0.414 |
| 189 | 12.93 | 0.2372 | 0.5152 | 0.9867 | 0.0000 | 0.309 |
| 190 | 13.13 | 0.1885 | 0.4013 | 0.7665 | 0.0005 | 0.396 |
| 191 | 13.93 | 0.1541 | 0.3084 | 0.5822 | 0.0000 | 0.516 |
| 192 | 14.26 | 0.1924 | 0.3872 | 0.7310 | 0.0000 | 0.411 |

Over the whole mesh at 300 K, with the branches numbered by frequency and the means weighted by heat capacity:

| Branch | Mean THz | Heat capacity (kJ/(m³ K)) | Mean speed (km/s) | Mean width (THz) | Particle conductivity (mW/(m K)) |
| --- | --- | --- | --- | --- | --- |
| 1 | 0.45 | 11.1 | 0.545 | 0.0934 | 7.3 |
| 2 | 0.52 | 11.1 | 0.617 | 0.0712 | 10.5 |
| 3 | 0.60 | 11.1 | 0.459 | 0.0947 | 3.0 |
| 4 | 0.67 | 11.2 | 0.381 | 0.1271 | 0.9 |
| 5 | 0.73 | 11.2 | 0.388 | 0.1152 | 1.1 |
| 6 | 0.78 | 11.2 | 0.327 | 0.1156 | 0.8 |
| 7 | 0.83 | 11.2 | 0.294 | 0.1254 | 0.6 |
| 8 | 0.87 | 11.2 | 0.271 | 0.1230 | 0.5 |
| 9 | 0.92 | 11.2 | 0.317 | 0.1262 | 0.8 |
| 10 | 0.96 | 11.2 | 0.272 | 0.1316 | 0.4 |
| 11 | 1.00 | 11.2 | 0.268 | 0.1414 | 0.4 |
| 12 | 1.03 | 11.2 | 0.212 | 0.1320 | 0.3 |
| 13 | 1.07 | 11.2 | 0.198 | 0.1379 | 0.2 |
| 14 | 1.10 | 11.2 | 0.177 | 0.1475 | 0.2 |
| 15 | 1.14 | 11.2 | 0.203 | 0.1566 | 0.2 |
| 16 | 1.17 | 11.2 | 0.177 | 0.1519 | 0.2 |
| 17 | 1.20 | 11.2 | 0.152 | 0.1648 | 0.1 |
| 18 | 1.23 | 11.2 | 0.187 | 0.1519 | 0.2 |
| 19 | 1.26 | 11.2 | 0.181 | 0.1561 | 0.2 |
| 20 | 1.29 | 11.2 | 0.156 | 0.1568 | 0.1 |
| 21 | 1.32 | 11.2 | 0.163 | 0.1520 | 0.1 |
| 22 | 1.34 | 11.2 | 0.181 | 0.1583 | 0.2 |
| 23 | 1.37 | 11.2 | 0.156 | 0.1529 | 0.1 |
| 24 | 1.40 | 11.2 | 0.162 | 0.1687 | 0.1 |
| 25 | 1.43 | 11.2 | 0.183 | 0.1904 | 0.2 |
| 26 | 1.46 | 11.2 | 0.170 | 0.1913 | 0.1 |
| 27 | 1.49 | 11.2 | 0.151 | 0.1984 | 0.1 |
| 28 | 1.52 | 11.2 | 0.137 | 0.2200 | 0.1 |
| 29 | 1.55 | 11.2 | 0.161 | 0.2174 | 0.1 |
| 30 | 1.58 | 11.2 | 0.153 | 0.2110 | 0.1 |
| 31 | 1.61 | 11.2 | 0.145 | 0.2320 | 0.1 |
| 32 | 1.64 | 11.2 | 0.157 | 0.2372 | 0.1 |
| 33 | 1.66 | 11.2 | 0.138 | 0.2269 | 0.1 |
| 34 | 1.69 | 11.2 | 0.144 | 0.2539 | 0.1 |
| 35 | 1.72 | 11.2 | 0.144 | 0.2456 | 0.1 |
| 36 | 1.75 | 11.2 | 0.163 | 0.2463 | 0.1 |
| 37 | 1.79 | 11.2 | 0.172 | 0.2481 | 0.1 |
| 38 | 1.82 | 11.2 | 0.160 | 0.2409 | 0.1 |
| 39 | 1.84 | 11.2 | 0.168 | 0.2485 | 0.1 |
| 40 | 1.88 | 11.2 | 0.143 | 0.2471 | 0.1 |
| 41 | 1.91 | 11.2 | 0.186 | 0.2583 | 0.1 |
| 42 | 1.94 | 11.2 | 0.162 | 0.2558 | 0.1 |
| 43 | 1.97 | 11.2 | 0.180 | 0.2901 | 0.1 |
| 44 | 2.01 | 11.2 | 0.186 | 0.2892 | 0.1 |
| 45 | 2.04 | 11.2 | 0.212 | 0.3043 | 0.1 |
| 46 | 2.07 | 11.2 | 0.186 | 0.3106 | 0.1 |
| 47 | 2.10 | 11.1 | 0.183 | 0.3203 | 0.1 |
| 48 | 2.13 | 11.1 | 0.183 | 0.3123 | 0.1 |
| 49 | 2.16 | 11.1 | 0.195 | 0.3548 | 0.1 |
| 50 | 2.20 | 11.1 | 0.193 | 0.3731 | 0.1 |
| 51 | 2.23 | 11.1 | 0.172 | 0.3620 | 0.1 |
| 52 | 2.26 | 11.1 | 0.184 | 0.3597 | 0.1 |
| 53 | 2.29 | 11.1 | 0.161 | 0.3622 | 0.1 |
| 54 | 2.32 | 11.1 | 0.181 | 0.3920 | 0.1 |
| 55 | 2.36 | 11.1 | 0.167 | 0.4488 | 0.0 |
| 56 | 2.40 | 11.1 | 0.159 | 0.4231 | 0.0 |
| 57 | 2.44 | 11.1 | 0.163 | 0.4191 | 0.0 |
| 58 | 2.47 | 11.1 | 0.159 | 0.3978 | 0.0 |
| 59 | 2.51 | 11.1 | 0.201 | 0.3986 | 0.1 |
| 60 | 2.55 | 11.1 | 0.149 | 0.3961 | 0.0 |
| 61 | 2.59 | 11.1 | 0.151 | 0.4517 | 0.0 |
| 62 | 2.62 | 11.1 | 0.183 | 0.4248 | 0.1 |
| 63 | 2.67 | 11.1 | 0.146 | 0.4574 | 0.0 |
| 64 | 2.71 | 11.1 | 0.167 | 0.4724 | 0.0 |
| 65 | 2.76 | 11.1 | 0.183 | 0.4787 | 0.0 |
| 66 | 2.80 | 11.1 | 0.176 | 0.4445 | 0.1 |
| 67 | 2.84 | 11.1 | 0.206 | 0.4803 | 0.1 |
| 68 | 2.87 | 11.1 | 0.172 | 0.4792 | 0.0 |
| 69 | 2.91 | 11.1 | 0.154 | 0.5093 | 0.0 |
| 70 | 2.95 | 11.0 | 0.153 | 0.4934 | 0.0 |
| 71 | 2.99 | 11.0 | 0.160 | 0.4636 | 0.0 |
| 72 | 3.02 | 11.0 | 0.151 | 0.5231 | 0.0 |
| 73 | 3.06 | 11.0 | 0.158 | 0.5143 | 0.0 |
| 74 | 3.10 | 11.0 | 0.166 | 0.5001 | 0.0 |
| 75 | 3.14 | 11.0 | 0.147 | 0.4999 | 0.0 |
| 76 | 3.18 | 11.0 | 0.169 | 0.5255 | 0.0 |
| 77 | 3.22 | 11.0 | 0.163 | 0.5335 | 0.0 |
| 78 | 3.27 | 11.0 | 0.172 | 0.5476 | 0.0 |
| 79 | 3.31 | 11.0 | 0.152 | 0.5450 | 0.0 |
| 80 | 3.35 | 11.0 | 0.159 | 0.5589 | 0.0 |
| 81 | 3.39 | 11.0 | 0.134 | 0.5391 | 0.0 |
| 82 | 3.44 | 11.0 | 0.186 | 0.5237 | 0.1 |
| 83 | 3.48 | 11.0 | 0.180 | 0.4994 | 0.0 |
| 84 | 3.54 | 11.0 | 0.161 | 0.4776 | 0.0 |
| 85 | 3.58 | 11.0 | 0.144 | 0.5127 | 0.0 |
| 86 | 3.62 | 10.9 | 0.179 | 0.4948 | 0.0 |
| 87 | 3.66 | 10.9 | 0.172 | 0.5526 | 0.0 |
| 88 | 3.71 | 10.9 | 0.150 | 0.6111 | 0.0 |
| 89 | 3.76 | 10.9 | 0.126 | 0.5546 | 0.0 |
| 90 | 3.79 | 10.9 | 0.145 | 0.5804 | 0.0 |
| 91 | 3.83 | 10.9 | 0.136 | 0.6331 | 0.0 |
| 92 | 3.89 | 10.9 | 0.151 | 0.5728 | 0.0 |
| 93 | 3.93 | 10.9 | 0.189 | 0.5325 | 0.0 |
| 94 | 3.98 | 10.9 | 0.172 | 0.5283 | 0.0 |
| 95 | 4.04 | 10.9 | 0.182 | 0.5645 | 0.0 |
| 96 | 4.09 | 10.9 | 0.138 | 0.5652 | 0.0 |
| 97 | 4.13 | 10.9 | 0.148 | 0.5464 | 0.0 |
| 98 | 4.17 | 10.8 | 0.165 | 0.5405 | 0.0 |
| 99 | 4.22 | 10.8 | 0.129 | 0.5588 | 0.0 |
| 100 | 4.25 | 10.8 | 0.121 | 0.5503 | 0.0 |
| 101 | 4.30 | 10.8 | 0.108 | 0.5567 | 0.0 |
| 102 | 4.34 | 10.8 | 0.160 | 0.5419 | 0.0 |
| 103 | 4.39 | 10.8 | 0.179 | 0.5392 | 0.0 |
| 104 | 4.45 | 10.8 | 0.151 | 0.5406 | 0.0 |
| 105 | 4.52 | 10.8 | 0.164 | 0.5449 | 0.0 |
| 106 | 4.57 | 10.8 | 0.153 | 0.5611 | 0.0 |
| 107 | 4.61 | 10.8 | 0.209 | 0.5674 | 0.1 |
| 108 | 4.66 | 10.7 | 0.198 | 0.5602 | 0.0 |
| 109 | 4.71 | 10.7 | 0.202 | 0.5103 | 0.1 |
| 110 | 4.77 | 10.7 | 0.171 | 0.5108 | 0.0 |
| 111 | 4.82 | 10.7 | 0.220 | 0.5058 | 0.1 |
| 112 | 4.86 | 10.7 | 0.245 | 0.5123 | 0.1 |
| 113 | 4.91 | 10.7 | 0.170 | 0.5364 | 0.0 |
| 114 | 4.95 | 10.7 | 0.147 | 0.5522 | 0.0 |
| 115 | 5.00 | 10.7 | 0.140 | 0.5685 | 0.0 |
| 116 | 5.05 | 10.7 | 0.139 | 0.5730 | 0.0 |
| 117 | 5.08 | 10.7 | 0.134 | 0.5871 | 0.0 |
| 118 | 5.12 | 10.6 | 0.110 | 0.6190 | 0.0 |
| 119 | 5.18 | 10.6 | 0.147 | 0.6645 | 0.0 |
| 120 | 5.21 | 10.6 | 0.123 | 0.6969 | 0.0 |
| 121 | 5.25 | 10.6 | 0.136 | 0.5798 | 0.0 |
| 122 | 5.29 | 10.6 | 0.161 | 0.5489 | 0.0 |
| 123 | 5.34 | 10.6 | 0.174 | 0.5493 | 0.0 |
| 124 | 5.39 | 10.6 | 0.142 | 0.5258 | 0.0 |
| 125 | 5.45 | 10.6 | 0.146 | 0.5150 | 0.0 |
| 126 | 5.51 | 10.6 | 0.158 | 0.5595 | 0.0 |
| 127 | 5.58 | 10.5 | 0.168 | 0.6281 | 0.0 |
| 128 | 5.64 | 10.5 | 0.158 | 0.6422 | 0.0 |
| 129 | 5.71 | 10.5 | 0.114 | 0.5948 | 0.0 |
| 130 | 5.76 | 10.5 | 0.088 | 0.6652 | 0.0 |
| 131 | 5.82 | 10.5 | 0.104 | 0.6660 | 0.0 |
| 132 | 5.87 | 10.5 | 0.103 | 0.7220 | 0.0 |
| 133 | 5.96 | 10.4 | 0.181 | 0.6856 | 0.0 |
| 134 | 6.03 | 10.4 | 0.145 | 0.7173 | 0.0 |
| 135 | 6.08 | 10.4 | 0.129 | 0.7476 | 0.0 |
| 136 | 6.15 | 10.4 | 0.150 | 0.6926 | 0.0 |
| 137 | 6.21 | 10.4 | 0.152 | 0.7208 | 0.0 |
| 138 | 6.27 | 10.4 | 0.152 | 0.7317 | 0.0 |
| 139 | 6.35 | 10.3 | 0.176 | 0.6986 | 0.0 |
| 140 | 6.41 | 10.3 | 0.153 | 0.6463 | 0.0 |
| 141 | 6.48 | 10.3 | 0.191 | 0.6938 | 0.0 |
| 142 | 6.57 | 10.3 | 0.139 | 0.6711 | 0.0 |
| 143 | 6.63 | 10.3 | 0.112 | 0.5846 | 0.0 |
| 144 | 6.67 | 10.2 | 0.162 | 0.6211 | 0.0 |
| 145 | 6.77 | 10.2 | 0.175 | 0.6540 | 0.0 |
| 146 | 6.83 | 10.2 | 0.217 | 0.6834 | 0.0 |
| 147 | 6.89 | 10.2 | 0.159 | 0.6890 | 0.0 |
| 148 | 6.94 | 10.2 | 0.207 | 0.6910 | 0.0 |
| 149 | 7.01 | 10.1 | 0.186 | 0.7219 | 0.0 |
| 150 | 7.06 | 10.1 | 0.181 | 0.7332 | 0.0 |
| 151 | 7.15 | 10.1 | 0.203 | 0.7965 | 0.0 |
| 152 | 7.21 | 10.1 | 0.218 | 0.7720 | 0.0 |
| 153 | 7.30 | 10.1 | 0.272 | 0.7579 | 0.1 |
| 154 | 7.43 | 10.0 | 0.292 | 0.7432 | 0.1 |
| 155 | 7.54 | 10.0 | 0.245 | 0.7853 | 0.1 |
| 156 | 7.61 | 10.0 | 0.173 | 0.7853 | 0.0 |
| 157 | 7.76 | 9.9 | 0.211 | 0.7846 | 0.0 |
| 158 | 7.85 | 9.9 | 0.206 | 0.9130 | 0.0 |
| 159 | 7.95 | 9.9 | 0.262 | 1.2278 | 0.0 |
| 160 | 8.18 | 9.8 | 0.294 | 0.9894 | 0.1 |
| 161 | 8.57 | 9.6 | 0.164 | 0.7139 | 0.0 |
| 162 | 8.63 | 9.6 | 0.160 | 0.8139 | 0.0 |
| 163 | 8.79 | 9.6 | 0.250 | 0.9103 | 0.0 |
| 164 | 8.94 | 9.5 | 0.079 | 0.6343 | 0.0 |
| 165 | 9.10 | 9.5 | 0.171 | 0.6182 | 0.0 |
| 166 | 9.17 | 9.4 | 0.246 | 0.6003 | 0.1 |
| 167 | 9.28 | 9.4 | 0.246 | 0.7700 | 0.1 |
| 168 | 9.50 | 9.3 | 0.191 | 0.7306 | 0.0 |
| 169 | 9.65 | 9.3 | 0.131 | 0.5465 | 0.0 |
| 170 | 9.71 | 9.2 | 0.140 | 0.6174 | 0.0 |
| 171 | 9.85 | 9.2 | 0.104 | 0.6386 | 0.0 |
| 172 | 9.98 | 9.1 | 0.186 | 0.7057 | 0.0 |
| 173 | 10.17 | 9.1 | 0.110 | 0.5161 | 0.0 |
| 174 | 10.34 | 9.0 | 0.122 | 0.5419 | 0.0 |
| 175 | 10.50 | 8.9 | 0.272 | 0.5267 | 0.1 |
| 176 | 10.59 | 8.9 | 0.271 | 0.5531 | 0.1 |
| 177 | 10.77 | 8.8 | 0.220 | 0.6233 | 0.0 |
| 178 | 10.88 | 8.8 | 0.384 | 0.6217 | 0.1 |
| 179 | 11.07 | 8.7 | 0.185 | 0.5765 | 0.0 |
| 180 | 11.31 | 8.6 | 0.423 | 0.5590 | 0.2 |
| 181 | 11.51 | 8.5 | 0.165 | 0.5621 | 0.0 |
| 182 | 11.62 | 8.5 | 0.196 | 0.5595 | 0.0 |
| 183 | 11.72 | 8.5 | 0.254 | 0.4768 | 0.1 |
| 184 | 11.83 | 8.4 | 0.171 | 0.5050 | 0.0 |
| 185 | 11.96 | 8.4 | 0.294 | 0.5158 | 0.1 |
| 186 | 12.09 | 8.3 | 0.104 | 0.6077 | 0.0 |
| 187 | 12.26 | 8.2 | 0.181 | 0.4585 | 0.0 |
| 188 | 12.54 | 8.1 | 0.177 | 0.4314 | 0.0 |
| 189 | 12.76 | 8.0 | 0.395 | 0.4866 | 0.2 |
| 190 | 13.08 | 7.9 | 0.167 | 0.3665 | 0.0 |
| 191 | 13.94 | 7.6 | 0.019 | 0.3439 | 0.0 |
| 192 | 14.28 | 7.4 | 0.055 | 0.4130 | 0.0 |

The heat capacity comes to 2.02 MJ/(m³ K), and the last column to 0.0364 W/(m K). The mean mode moves at 0.18 km/s and has a width of 0.48 THz, against a mean spacing between branches of 14.30/192 = 0.074 THz. Weighted by the particle conductivity, the median speed is 0.81 km/s, the median lifetime 2.4 ps and the median mean free path 1.8 nm.

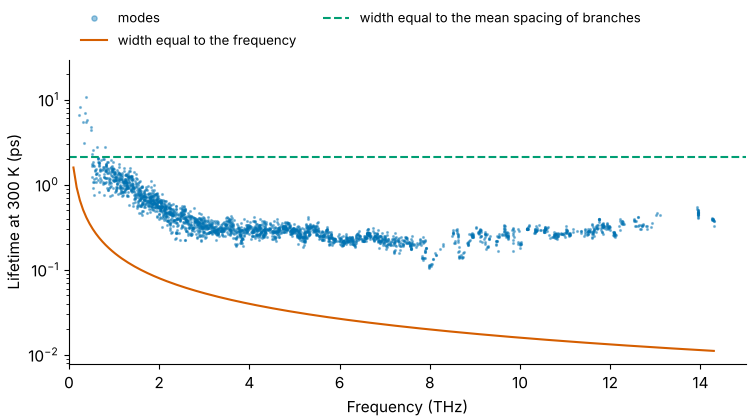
The lifetimes at 300 K of 2,500 modes of S36, picked at random from the mesh's distinct wave vectors. Modes below the dashed line overlap their neighbours, as do some above it where branches crowd. Below the solid line a mode would hardly oscillate, and none of those drawn lies there.

#### The conductivity

Conductivities are in W/(m K). x, y and z are the Cartesian axes in which the conventional cell's unit vectors are a = (1.000, 0.000, −0.012), b = (0.118, 0.993, 0.012), c = (0.161, 0.260, 0.952).

| T (K) | xx | yy | zz | yz | xz | xy | Mean as particles | Mean between branches | Mean in total | Width ÷ frequency, capped at 100%, mean by heat capacity |
| --- | --- | --- | --- | --- | --- | --- | --- | --- | --- | --- |
| 50 | 0.438 | 0.313 | 0.297 | 0.019 | −0.001 | −0.001 | 0.240 | 0.110 | 0.349 | 2.0% |
| 100 | 0.372 | 0.293 | 0.282 | 0.013 | 0.001 | 0.003 | 0.109 | 0.207 | 0.316 | 4.3% |
| 150 | 0.375 | 0.309 | 0.297 | 0.012 | 0.001 | 0.003 | 0.072 | 0.255 | 0.327 | 6.4% |
| 200 | 0.379 | 0.321 | 0.309 | 0.010 | 0.000 | 0.003 | 0.054 | 0.282 | 0.336 | 8.4% |
| 300 | 0.383 | 0.335 | 0.324 | 0.007 | 0.000 | 0.003 | 0.036 | 0.311 | 0.347 | 12.4% |
| 400 | 0.384 | 0.342 | 0.332 | 0.004 | −0.001 | 0.002 | 0.027 | 0.325 | 0.353 | 16.5% |
| 500 | 0.383 | 0.346 | 0.337 | 0.002 | −0.002 | 0.002 | 0.022 | 0.333 | 0.355 | 20.5% |
| 600 | 0.381 | 0.347 | 0.340 | 0.001 | −0.002 | 0.001 | 0.018 | 0.338 | 0.356 | 24.6% |
| 750 | 0.377 | 0.348 | 0.343 | −0.001 | −0.003 | 0.001 | 0.015 | 0.341 | 0.356 | 30.7% |
| 900 | 0.373 | 0.347 | 0.343 | −0.003 | −0.004 | 0.000 | 0.012 | 0.342 | 0.355 | 36.8% |

At 300 K the principal values are 0.321, 0.338 and 0.383, and the terms between branches give 90% of the mean. From 300 to 600 K the mean goes as T to the power 0.04, where particles with a classical heat capacity would give −1. The value at 50 K hangs on few modes, and is the least sure.

With the heat capacity C, the mean conductivity gives the diffusivity κ/C, which sets how fast a change of temperature spreads, and the effusivity √(κC), which sets how much heat a surface takes up.

| T (K) | κ (W/(m K)) | C (MJ/(m³ K)) | Diffusivity (mm²/s) | Effusivity (W √s/(m² K)) |
| --- | --- | --- | --- | --- |
| 100 | 0.316 | 1.42 | 0.222 | 670 |
| 300 | 0.347 | 2.02 | 0.172 | 840 |
| 600 | 0.356 | 2.12 | 0.168 | 870 |

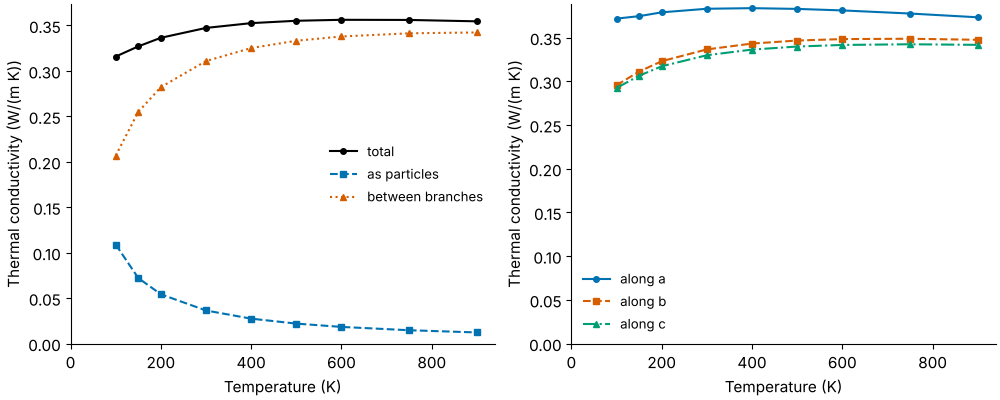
The lattice's thermal conductivity of S36, from the first run (on a mesh, with Lorentzian lines), as the mean over directions with its two parts (left), and in total along the conventional cell's axes (right).

#### Which phonons carry it

| Frequency (THz) | Particle conductivity at 300 K (mW/(m K)) |
| --- | --- |
| 0.00 to 0.71 | 22.6 |
| 0.71 to 1.43 | 6.0 |
| 1.43 to 2.14 | 1.9 |
| 2.14 to 2.86 | 1.1 |
| 2.86 to 3.57 | 0.7 |
| 3.57 to 4.29 | 0.5 |
| 4.29 to 5.00 | 0.7 |
| 5.00 to 5.72 | 0.4 |
| 5.72 to 6.43 | 0.2 |
| 6.43 to 7.15 | 0.3 |
| 7.15 to 7.86 | 0.4 |
| 7.86 to 8.58 | 0.1 |
| 8.58 to 9.29 | 0.2 |
| 9.29 to 10.01 | 0.1 |
| 10.01 to 10.72 | 0.2 |
| 10.72 to 11.44 | 0.4 |
| 11.44 to 12.15 | 0.3 |
| 12.15 to 12.87 | 0.3 |
| 12.87 to 13.58 | 0.0 |
| 13.58 to 14.30 | 0.0 |

| Mean free path up to (nm) | Share of the particle conductivity |
| --- | --- |
| 0.030 | 0.5% |
| 0.060 | 4.7% |
| 0.12 | 14.3% |
| 0.24 | 23.6% |
| 0.48 | 31.5% |
| 0.96 | 41.8% |
| 1.9 | 50.5% |
| 3.9 | 54.6% |
| 7.7 | 81.9% |

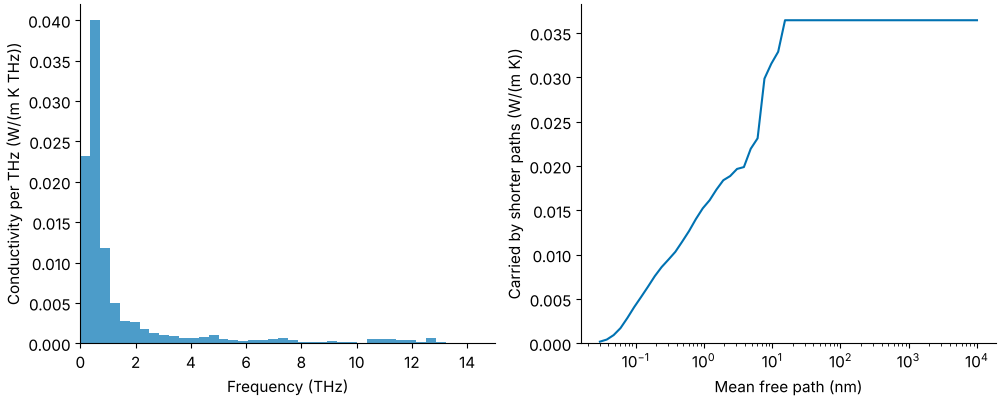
Which phonons of S36 carry the particle part of the conductivity at 300 K, by frequency (left) and accumulated over mean free path (right). Half of it comes from under 0.5 THz, and half from paths shorter than 1.8 nm.

Walls a distance L apart add a rate of about v/L to each mode. This is the mean conductivity with them, taking the terms between branches as unchanged, beside that of an isotopically pure crystal.

| T (K) | Large crystal | L = 10 nm | L = 30 nm | L = 100 nm | L = 1,000 nm | No isotopes |
| --- | --- | --- | --- | --- | --- | --- |
| 100 | 0.316 | 0.268 | 0.287 | 0.303 | 0.314 | 0.316 |
| 300 | 0.347 | 0.339 | 0.343 | 0.346 | 0.347 | 0.347 |
| 600 | 0.356 | 0.354 | 0.355 | 0.356 | 0.356 | 0.356 |

#### Convergence

At 300 K, as means over directions in W/(m K):

| Run | Wave vectors | Range of the constants (Å) | As particles | Between branches | Total |
| --- | --- | --- | --- | --- | --- |
| Main | 72 | 5.95 | 0.036 | 0.311 | 0.347 |
| Coarser mesh | 24 | 5.95 | 0.025 | 0.311 | 0.336 |
| Coarser mesh and shorter range | 24 | 4.88 | 0.024 | 0.311 | 0.335 |

The runs' differences give an error bar on the mean at 300 K. Where the finer mesh gives more, what a mesh misses is taken to go as its spacing.

| Source | Arithmetic | Change (W/(m K)) |
| --- | --- | --- |
| Mesh, carried on to an endless one | (0.347 − 0.336)/(∛(72/24) − 1) | 0.025 |
| Range of the constants | 0.335 − 0.336 | −0.001 |

The root of the sum of their squares is 0.025 W/(m K).

A finite mesh misses the longest sound waves, and relaxation times treat collisions that keep the crystal momentum as if they resisted the flow. Both tend to make the value too low, and leaving out four-phonon scattering and defects makes it too high.

### The polymorph's values

At 300 K the mean is 0.35 ± 0.03 W/(m K). That bar is the mean's alone, and covers the mesh and the range of the third-order constants, but those constants weren't tested against DFT for S36. It doesn't cover the harmonic supercell's size, four-phonon scattering, the shift of frequencies with temperature or defects, which may matter more.

At 300 K S36 conducts 0.383, 0.336 and 0.330 W/(m K) along its conventional axes a, b and c. Half of its particle part comes from mean free paths under 1.8 nm, and grains of 30 nm would bring the mean down to 0.343 W/(m K).

In S36 the modes' widths at 300 K average 12% of their frequencies, counting none as over 100%, and modes wider than their frequency hold 0.0% of the heat capacity. The theory takes the widths to be small, so the value is far rougher than its bar. This is the lattice's part alone. If it is a metal, as in the DFT that relaxed it, the electrons carry heat too and scatter the phonons, and both are left out. For these phonons DFT's structure of S36 was relaxed afresh in the learned potential, which changed it by 1.5% in volume and up to 1.04 Å in an atom's place. The phonons are those of the result, which can differ from the search's structure too. In S36 42% of the rms force at 300 K isn't harmonic, so its values at that temperature and above are rough. No separate long-range electric term is added to the phonons, so the splitting of longitudinal from transverse optical modes is missing at Γ and rough near it. The values are for a perfect crystal, and assume that the phase survives at each temperature.

The terms between branches here have Lorentzian lines, which overstate the pairs of modes that lie far apart in frequency. A rough test took the modes as damped oscillators instead, with 16 wave vectors, a small supercell and the widths found before. At 300 K it lowers the mean conductivity of S36 by 8%, or 9% in the worst direction. So the values with Lorentzians are probably too high by about that much, which their bars don't cover.

## Inelastic neutron scattering of polymorph S36

The phonons here are calculated in the learned interatomic potential that was used for the structure search.

A neutron that creates a phonon loses that phonon's energy, so the scattering at each momentum transfer Q maps the spectrum. For one mode of angular frequency ω and eigenvector e, the strength is |Σ b·exp(−Q·U·Q/2)·(Q·e)/√m|²·(n + 1)·ħ/(2ω). Σ runs over the primitive cell's N atoms, b is the natural element's coherent scattering length in pymatgen's table, U the atom's mean square displacement, m its mass and n the mode's occupation. The dynamical matrix is taken at Q with the atoms' positions in its phases, so e already holds the phase factor through which the atoms interfere. S(Q, E) is the sum of the strengths in an energy bin, averaged over the directions of Q, and divided by N and by the bin's width. Modes under 0.1 THz are left out.

### Polymorph S36

The phonons are the learned potential's, from a supercell of 1920 atoms. In each of 40 shells of Q, 0.25 1/Å thick, 100 vectors were drawn at random. The table gives S(Q, E) in thousandths of fm² per meV and atom, averaged over ranges of Q in 1/Å. Empty rows are skipped. Below the optical modes the scattering comes from few of the vectors, and is the least sure. Warming fills the low modes, but its thermal factor also weakens every one-phonon line, so the warm spectrum can lie under the cold one at high energies.

| Energy (meV) | 20 K, Q 0 to 2 | 20 K, Q 2 to 4 | 20 K, Q 4 to 6 | 20 K, Q 6 to 8 | 20 K, Q 8 to 10 | 300 K, Q 2 to 10 |
| --- | --- | --- | --- | --- | --- | --- |
| 0.0 to 1.5 | 1.8 | 31.2 | 77.7 | 143.3 | 249.4 | 546.1 |
| 1.5 to 3.1 | 7.4 | 109.0 | 260.8 | 468.5 | 698.6 | 1193.4 |
| 3.1 to 4.6 | 9.2 | 118.3 | 279.5 | 510.5 | 767.6 | 966.8 |
| 4.6 to 6.1 | 8.6 | 111.4 | 260.1 | 473.4 | 694.4 | 715.8 |
| 6.1 to 7.7 | 7.1 | 84.4 | 199.2 | 363.1 | 538.8 | 455.9 |
| 7.7 to 9.2 | 5.2 | 59.7 | 146.5 | 264.8 | 387.6 | 278.1 |
| 9.2 to 10.8 | 4.6 | 47.8 | 118.6 | 210.6 | 293.0 | 188.7 |
| 10.8 to 12.3 | 4.0 | 40.0 | 96.9 | 170.0 | 237.7 | 132.1 |
| 12.3 to 13.8 | 4.1 | 39.6 | 96.4 | 167.0 | 235.2 | 117.9 |
| 13.8 to 15.4 | 3.8 | 34.8 | 83.6 | 144.6 | 199.5 | 93.1 |
| 15.4 to 16.9 | 3.8 | 31.5 | 76.8 | 133.3 | 181.4 | 77.2 |
| 16.9 to 18.4 | 4.0 | 30.1 | 73.0 | 123.4 | 173.2 | 69.7 |
| 18.4 to 20.0 | 3.7 | 26.3 | 63.8 | 109.5 | 156.5 | 59.7 |
| 20.0 to 21.5 | 4.4 | 30.0 | 76.0 | 129.9 | 181.1 | 68.1 |
| 21.5 to 23.1 | 3.9 | 23.3 | 58.4 | 100.6 | 141.8 | 50.5 |
| 23.1 to 24.6 | 3.6 | 21.2 | 52.4 | 90.8 | 123.7 | 41.4 |
| 24.6 to 26.1 | 3.7 | 19.9 | 50.4 | 84.9 | 114.8 | 36.8 |
| 26.1 to 27.7 | 3.8 | 20.1 | 49.3 | 83.0 | 114.1 | 37.5 |
| 27.7 to 29.2 | 3.5 | 18.4 | 46.5 | 78.1 | 107.2 | 35.0 |
| 29.2 to 30.7 | 2.4 | 12.1 | 31.1 | 52.1 | 74.4 | 23.1 |
| 30.7 to 32.3 | 2.1 | 10.5 | 25.2 | 42.6 | 59.4 | 18.8 |
| 32.3 to 33.8 | 1.5 | 7.2 | 18.2 | 32.0 | 42.6 | 13.6 |
| 33.8 to 35.4 | 0.4 | 2.4 | 5.6 | 10.8 | 13.5 | 4.1 |
| 35.4 to 36.9 | 1.1 | 7.7 | 19.6 | 33.6 | 45.5 | 14.3 |
| 36.9 to 38.4 | 1.6 | 9.1 | 24.1 | 41.3 | 56.4 | 17.0 |
| 38.4 to 40.0 | 0.8 | 5.7 | 15.2 | 25.2 | 34.6 | 9.9 |
| 40.0 to 41.5 | 1.3 | 7.6 | 19.6 | 33.7 | 49.6 | 13.7 |
| 41.5 to 43.0 | 0.9 | 4.7 | 13.0 | 21.1 | 30.1 | 8.7 |
| 43.0 to 44.6 | 1.0 | 5.7 | 15.2 | 24.9 | 34.9 | 10.1 |
| 44.6 to 46.1 | 1.0 | 5.0 | 13.4 | 22.3 | 31.6 | 9.0 |
| 46.1 to 47.7 | 0.8 | 3.3 | 9.4 | 16.3 | 22.2 | 6.2 |
| 47.7 to 49.2 | 1.4 | 6.2 | 16.9 | 29.2 | 40.0 | 11.1 |
| 49.2 to 50.7 | 1.2 | 4.7 | 13.2 | 21.1 | 30.7 | 8.0 |
| 50.7 to 52.3 | 0.6 | 2.7 | 7.5 | 11.9 | 17.2 | 4.5 |
| 52.3 to 53.8 | 0.3 | 1.6 | 4.4 | 7.2 | 10.0 | 2.7 |
| 53.8 to 55.3 | 0.4 | 1.6 | 4.5 | 7.5 | 10.2 | 2.6 |
| 56.9 to 58.4 | 0.5 | 1.9 | 4.4 | 7.6 | 11.1 | 2.5 |
| 58.4 to 60.0 | 0.4 | 1.9 | 4.4 | 7.4 | 10.7 | 2.8 |

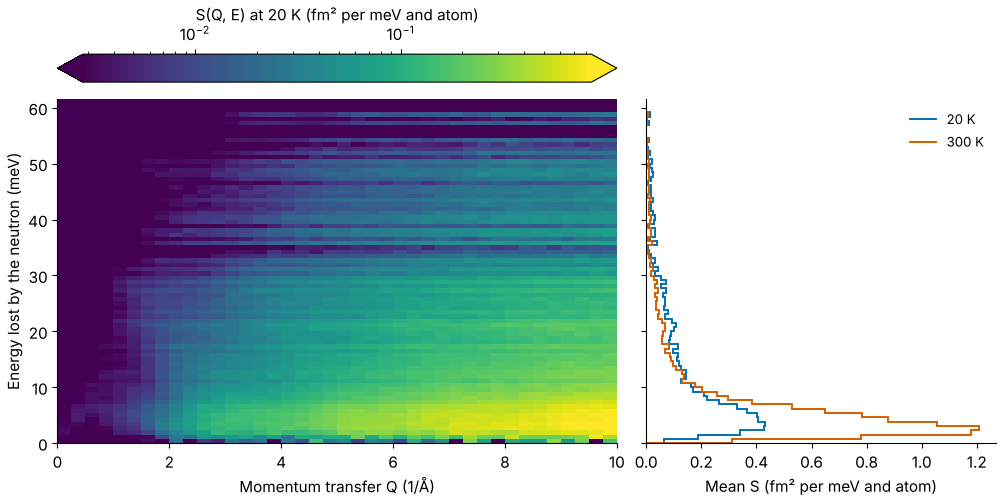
The coherent one-phonon scattering by a powder of S36 at 20 K (left, on a logarithmic scale), and its mean over Q from 2 to 10 1/Å at two temperatures (right). The speckle comes from sampling 100 vectors in each shell of Q.

These are the peaks of the mean spectrum at 20 K. A peak is a bin, 0.77 meV wide, that stands over three combined standard errors above the dip between it and any higher one. The search starts after the first bin that lies wholly above 0.1 THz, and at most the ten highest are listed.

| Energy (meV) | THz | S (fm² per meV and atom) | Standard error of S over ten batches of directions |
| --- | --- | --- | --- |
| 3.5 | 0.84 | 0.4313 | ±0.0061 |
| 11.9 | 2.88 | 0.1442 | ±0.0014 |
| 17.3 | 4.18 | 0.1153 | ±0.0013 |
| 21.1 | 5.11 | 0.1095 | ±0.0007 |
| 23.4 | 5.67 | 0.0799 | ±0.0007 |
| 25.8 | 6.23 | 0.0677 | ±0.0008 |
| 27.3 | 6.60 | 0.0733 | ±0.0009 |
| 28.8 | 6.97 | 0.0714 | ±0.0009 |
| 31.1 | 7.53 | 0.0433 | ±0.0008 |
| 35.7 | 8.64 | 0.0396 | ±0.0007 |

### Limits

As a test, six supercells were drawn from the harmonic phonons' own distribution of displacements, with zero-point motion. This is the rms force that the harmonic constants miss in them, as a share of the whole, at the first of 100, 300 and 600 K where it passes 40%. The test's supercell is smaller than the phonons', and has harmonic constants of its own. A large share need not shift an element's mean frequency much.

| T (K) | All atoms of S36 | F | K | Rb | Au | Hg | Tl |
| --- | --- | --- | --- | --- | --- | --- | --- |
| 300 | 42% | 42% | 45% | 48% | 37% | 47% | 38% |

The bars cover the sampling alone. Incoherent scattering, absorption, scattering by several phonons and the modes' widths are left out, as is which Q and E an instrument can reach. For these phonons DFT's structure of S36 was relaxed afresh in the learned potential, which changed it by 1.5% in volume and up to 1.04 Å in an atom's place. The phonons are those of the result, which can differ from the search's structure too. In S36 42% of the rms force at 300 K isn't harmonic, so its values at that temperature and above are rough. No separate long-range electric term is added to the phonons, so the splitting of longitudinal from transverse optical modes is missing at Γ and rough near it. Neutrons are strongly absorbed by natural Hg, and that absorption is left out.

## Powder patterns and thermal motion of polymorph S36

DFT here is VASP in r²SCAN+rVV10.

The phonons here are calculated in the learned interatomic potential that was used for the structure search.

A powder pattern is how a laboratory would recognise the phase. The lines' places follow from the cell by Bragg's law, λ = 2d sin θ, and their strengths from the structure factor F = Σ f·exp(−2π² g·U·g)·exp(2πi g·r), summed over the atoms. Here g is the reciprocal vector of length 1/d, r an atom's place, U its tensor of mean square displacements, and f its scattering strength. For X-rays f starts at the atomic number and falls with sin θ/λ, and for neutrons it's a fixed length, which doesn't grow with the atomic number. Both come from standard tables for neutral, natural atoms. The wavelength is set to λ = 1.5406 Å (copper Kα₁) throughout.

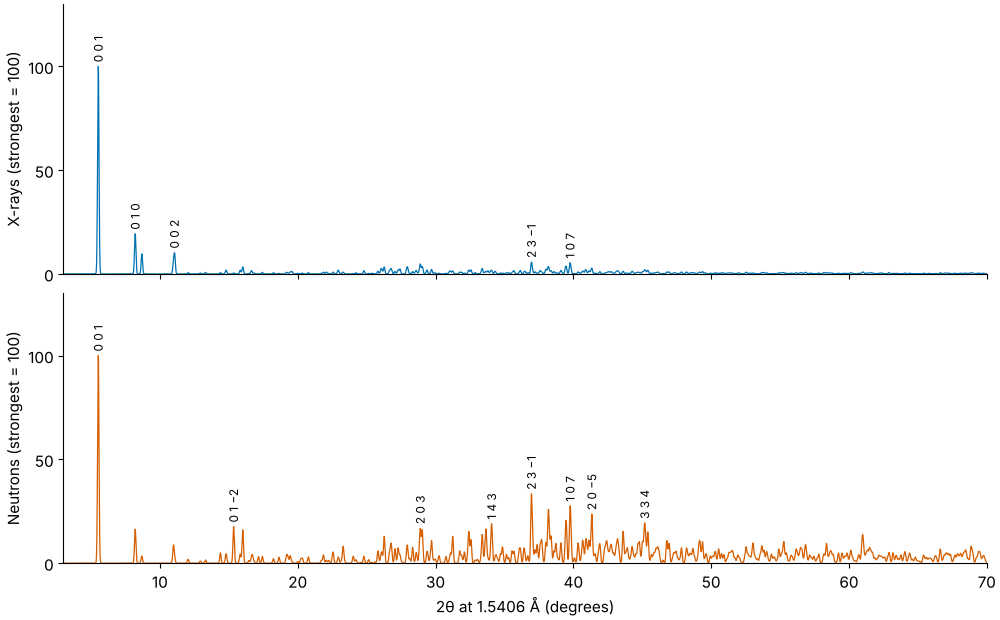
The calculated powder pattern of S36, for X-rays (top) and neutrons (bottom). Lines are given a full width of 0.12°, and some strong peaks are labelled, in the conventional cell of S36, by the reflection that adds the most at their top.

### Polymorph S36

DFT's static cell, in P1, has a = 6.940, b = 11.101 and c = 16.542 Å, with α = 74.8°, β = 80.4° and γ = 83.4°. The thermal strain comes from the learned potential's phonons in twelve strained cells. To first order it is the elastic compliance times Σ E·γ/V, where E is a mode's energy with its zero-point part, γ its Grüneisen tensor and V the volume. At 300 K that gives 0.25%, 0.71% and 1.08% along a, b and c. The cell then has a = 6.958, b = 11.179 and c = 16.721 Å, with α = 74.9°, β = 80.3° and γ = 83.5°, which is 2.1% larger in volume. The fractional coordinates are left as DFT's.

#### Thermal motion

An atom of mass m has U = Σ E·e·e*/(m·ω²), averaged over the mesh's wave vectors and summed over the branches, where E is a mode's energy with its zero-point part and e the atom's part of its eigenvector. These come from the learned potential's harmonic phonons, on a mesh of 10×6×4. A finite mesh misses a little of the longest waves' motion. At 300 K the distinct sites have the following, in Å², with B = 8π²U for the mean.

| Element and Wyckoff letter | x | y | z | Least U | Middle | Greatest | Mean U | B |
| --- | --- | --- | --- | --- | --- | --- | --- | --- |
| F a | 0.7275 | 0.4725 | 0.4789 | 0.0180 | 0.0305 | 0.0345 | 0.0277 | 2.18 |
| F a | 0.3071 | 0.6253 | 0.9646 | 0.0181 | 0.0221 | 0.0327 | 0.0243 | 1.92 |
| F a | 0.0036 | 0.8883 | 0.7897 | 0.0157 | 0.0223 | 0.0301 | 0.0227 | 1.79 |
| F a | 0.5602 | 0.1970 | 0.7672 | 0.0177 | 0.0277 | 0.0579 | 0.0345 | 2.72 |
| F a | 0.1114 | 0.9043 | 0.1712 | 0.0145 | 0.0422 | 0.0444 | 0.0337 | 2.66 |
| F a | 0.9260 | 0.5467 | 0.8876 | 0.0187 | 0.0224 | 0.0290 | 0.0233 | 1.84 |
| F a | 0.5496 | 0.2098 | 0.4808 | 0.0154 | 0.0277 | 0.0848 | 0.0427 | 3.37 |
| F a | 0.7092 | 0.8034 | 0.0970 | 0.0124 | 0.0182 | 0.0349 | 0.0219 | 1.73 |
| F a | 0.0396 | 0.7204 | 0.3943 | 0.0170 | 0.0281 | 0.0325 | 0.0259 | 2.04 |
| F a | 0.6690 | 0.5849 | 0.0460 | 0.0168 | 0.0203 | 0.0243 | 0.0205 | 1.62 |
| F a | 0.4116 | 0.8781 | 0.2718 | 0.0238 | 0.0260 | 0.0585 | 0.0361 | 2.85 |
| F a | 0.3644 | 0.6369 | 0.5241 | 0.0162 | 0.0222 | 0.0569 | 0.0318 | 2.51 |
| F a | 0.8824 | 0.0138 | 0.3826 | 0.0162 | 0.0182 | 0.0492 | 0.0279 | 2.20 |
| F a | 0.8682 | 0.1827 | 0.5601 | 0.0181 | 0.0225 | 0.0438 | 0.0281 | 2.22 |
| F a | 0.0461 | 0.1636 | 0.7287 | 0.0166 | 0.0215 | 0.1021 | 0.0467 | 3.69 |
| F a | 0.8051 | 0.1355 | 0.8933 | 0.0147 | 0.0238 | 0.0284 | 0.0223 | 1.76 |
| F a | 0.0698 | 0.6514 | 0.1181 | 0.0166 | 0.0257 | 0.0413 | 0.0279 | 2.20 |
| F a | 0.2257 | 0.1281 | 0.4235 | 0.0190 | 0.0280 | 0.0412 | 0.0294 | 2.32 |
| F a | 0.1446 | 0.9918 | 0.9416 | 0.0155 | 0.0262 | 0.0378 | 0.0265 | 2.09 |
| F a | 0.6119 | 0.3702 | 0.9585 | 0.0164 | 0.0352 | 0.0436 | 0.0318 | 2.51 |
| F a | 0.6911 | 0.7499 | 0.5781 | 0.0207 | 0.0275 | 0.0317 | 0.0266 | 2.10 |
| F a | 0.1620 | 0.8226 | 0.6090 | 0.0189 | 0.0340 | 0.1018 | 0.0516 | 4.07 |
| F a | 0.0932 | 0.2837 | 0.9326 | 0.0169 | 0.0213 | 0.0241 | 0.0208 | 1.64 |
| F a | 0.1659 | 0.5516 | 0.6997 | 0.0193 | 0.0221 | 0.0407 | 0.0274 | 2.16 |
| F a | 0.8270 | 0.7538 | 0.2562 | 0.0157 | 0.0185 | 0.0288 | 0.0210 | 1.66 |
| F a | 0.6080 | 0.9319 | 0.8861 | 0.0154 | 0.0238 | 0.0334 | 0.0242 | 1.91 |
| F a | 0.4421 | 0.0322 | 0.0798 | 0.0162 | 0.0253 | 0.0328 | 0.0248 | 1.95 |
| F a | 0.4383 | 0.7383 | 0.7488 | 0.0154 | 0.0292 | 0.0659 | 0.0369 | 2.91 |
| F a | 0.6062 | 0.5169 | 0.6916 | 0.0172 | 0.0309 | 0.0586 | 0.0356 | 2.81 |
| F a | 0.1804 | 0.3442 | 0.5147 | 0.0181 | 0.0291 | 0.0687 | 0.0386 | 3.05 |
| F a | 0.6819 | 0.9733 | 0.6983 | 0.0146 | 0.0283 | 0.0308 | 0.0246 | 1.94 |
| F a | 0.5242 | 0.9304 | 0.4319 | 0.0156 | 0.0229 | 0.0330 | 0.0238 | 1.88 |
| K a | 0.8475 | 0.7353 | 0.7272 | 0.0197 | 0.0269 | 0.0429 | 0.0298 | 2.36 |
| K a | 0.4304 | 0.1571 | 0.9309 | 0.0163 | 0.0222 | 0.0584 | 0.0323 | 2.55 |
| K a | 0.6598 | 0.7138 | 0.4113 | 0.0161 | 0.0270 | 0.0459 | 0.0297 | 2.34 |
| K a | 0.1795 | 0.8809 | 0.4442 | 0.0169 | 0.0180 | 0.0456 | 0.0268 | 2.12 |
| K a | 0.3358 | 0.9589 | 0.7897 | 0.0155 | 0.0420 | 0.0524 | 0.0366 | 2.89 |
| K a | 0.7092 | 0.9894 | 0.5395 | 0.0165 | 0.0204 | 0.0536 | 0.0302 | 2.38 |
| Rb a | 0.3401 | 0.4972 | 0.8485 | 0.0164 | 0.0235 | 0.0281 | 0.0227 | 1.79 |
| Rb a | 0.4861 | 0.3471 | 0.6130 | 0.0190 | 0.0245 | 0.0534 | 0.0323 | 2.55 |
| Rb a | 0.9402 | 0.7601 | 0.9526 | 0.0164 | 0.0221 | 0.0241 | 0.0209 | 1.65 |
| Rb a | 0.9869 | 0.5561 | 0.5546 | 0.0183 | 0.0255 | 0.0309 | 0.0249 | 1.97 |
| Rb a | 0.3753 | 0.8161 | 0.0335 | 0.0186 | 0.0200 | 0.0294 | 0.0227 | 1.79 |
| Rb a | 0.8850 | 0.3697 | 0.7927 | 0.0166 | 0.0206 | 0.0345 | 0.0239 | 1.89 |
| Au a | 0.0479 | 0.1828 | 0.3067 | 0.0117 | 0.0141 | 0.0246 | 0.0168 | 1.33 |
| Au a | 0.4218 | 0.5245 | 0.2445 | 0.0108 | 0.0127 | 0.0234 | 0.0156 | 1.23 |
| Au a | 0.7218 | 0.3431 | 0.2735 | 0.0095 | 0.0128 | 0.0228 | 0.0150 | 1.18 |
| Au a | 0.4116 | 0.2785 | 0.2130 | 0.0092 | 0.0120 | 0.0168 | 0.0127 | 1.00 |
| Au a | 0.0623 | 0.4421 | 0.2888 | 0.0115 | 0.0144 | 0.0212 | 0.0157 | 1.24 |
| Au a | 0.0735 | 0.3363 | 0.1397 | 0.0096 | 0.0153 | 0.0208 | 0.0152 | 1.20 |
| Au a | 0.7908 | 0.1801 | 0.1571 | 0.0105 | 0.0139 | 0.0275 | 0.0173 | 1.37 |
| Hg a | 0.8596 | 0.3068 | 0.4322 | 0.0135 | 0.0197 | 0.0241 | 0.0191 | 1.51 |
| Hg a | 0.7219 | 0.9466 | 0.1689 | 0.0103 | 0.0215 | 0.0385 | 0.0235 | 1.85 |
| Hg a | 0.9360 | 0.0927 | 0.0203 | 0.0122 | 0.0188 | 0.0250 | 0.0186 | 1.47 |
| Hg a | 0.3621 | 0.3371 | 0.3917 | 0.0113 | 0.0269 | 0.0317 | 0.0233 | 1.84 |
| Hg a | 0.2472 | 0.0718 | 0.1895 | 0.0100 | 0.0218 | 0.0243 | 0.0187 | 1.48 |
| Hg a | 0.3763 | 0.4809 | 0.0751 | 0.0120 | 0.0164 | 0.0313 | 0.0199 | 1.57 |
| Hg a | 0.5820 | 0.0827 | 0.3239 | 0.0103 | 0.0226 | 0.0293 | 0.0207 | 1.64 |
| Tl a | 0.4045 | 0.6807 | 0.6386 | 0.0144 | 0.0158 | 0.0192 | 0.0165 | 1.30 |
| Tl a | 0.8000 | 0.0514 | 0.7853 | 0.0131 | 0.0151 | 0.0178 | 0.0153 | 1.21 |
| Tl a | 0.1819 | 0.7231 | 0.2643 | 0.0104 | 0.0213 | 0.0271 | 0.0196 | 1.55 |
| Tl a | 0.8690 | 0.4074 | 0.0089 | 0.0104 | 0.0166 | 0.0227 | 0.0166 | 1.31 |
| Tl a | 0.1958 | 0.1013 | 0.5834 | 0.0170 | 0.0276 | 0.0323 | 0.0256 | 2.02 |
| Tl a | 0.7752 | 0.6112 | 0.1793 | 0.0098 | 0.0176 | 0.0209 | 0.0161 | 1.27 |

| T (K) | Mean U of F | Mean U of K | Mean U of Rb | Mean U of Au | Mean U of Hg | Mean U of Tl |
| --- | --- | --- | --- | --- | --- | --- |
| 0 | 0.0056 | 0.0045 | 0.0029 | 0.0014 | 0.0016 | 0.0015 |
| 100 | 0.0114 | 0.0112 | 0.0086 | 0.0053 | 0.0070 | 0.0063 |
| 200 | 0.0202 | 0.0209 | 0.0165 | 0.0104 | 0.0138 | 0.0122 |
| 300 | 0.0294 | 0.0309 | 0.0246 | 0.0155 | 0.0205 | 0.0183 |
| 400 | 0.0388 | 0.0410 | 0.0327 | 0.0206 | 0.0274 | 0.0243 |
| 600 | 0.0578 | 0.0613 | 0.0489 | 0.0309 | 0.0410 | 0.0365 |
| 900 | 0.0864 | 0.0918 | 0.0733 | 0.0463 | 0.0615 | 0.0547 |

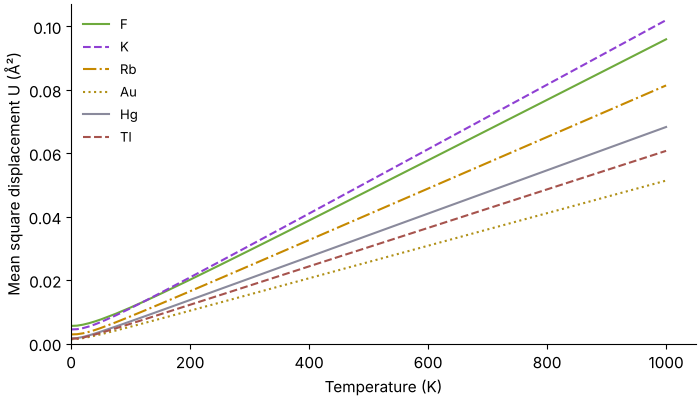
The harmonic mean square displacement along one direction in S36, averaged over directions and over each element's atoms. What remains at 0 K is zero-point motion.

#### The strongest X-ray line, worked through

For 0 0 1, d = 15.9714 Å, so 2θ = 5.53° and sin θ/λ = 0.0313 per Å. Each element's sum is over its atoms in the calculated cell of 64, and holds their phases and thermal factors.

| Element | f (electrons) | Sum, real part | Imaginary part |
| --- | --- | --- | --- |
| F | 8.93 | −0.867 | −4.366 |
| K | 18.66 | −1.742 | −1.748 |
| Rb | 36.56 | 1.078 | −2.847 |
| Au | 78.55 | 0.717 | 6.464 |
| Hg | 79.54 | 0.604 | 4.313 |
| Tl | 80.49 | 0.049 | −0.286 |

Adding f times each sum gives |F| = 660.9 electrons. The line's strength is |F|² times the number of equivalent reflections, 2, times the Lorentz and polarisation factor (1 + cos²2θ)/(sin²θ·cos θ) = 856.8. Neutrons have the same form without the factor 1 + cos²2θ.

#### Lines

From 2θ = 3.1° to 70°, 480 distinct reflections reach 1% of the strongest for X-rays or for neutrons. These are the 150 strongest. Reflections that overlap are listed apart.

| h k l | d (Å) | 2θ (°) | Equivalents | X-ray F (electrons) | X-ray strength (strongest = 100) | Neutron F (fm) | Neutron strength (strongest = 100) |
| --- | --- | --- | --- | --- | --- | --- | --- |
| 0 0 1 | 15.9714 | 5.53 | 2 | 660.9 | 100.0 | 51.2 | 100.0 |
| 0 1 0 | 10.7634 | 8.21 | 2 | 432.3 | 19.4 | 30.7 | 16.4 |
| 0 1 1 | 10.1669 | 8.69 | 2 | 323.8 | 9.7 | 14.9 | 3.4 |
| 0 1 −1 | 8.0505 | 10.98 | 2 | 295.7 | 5.0 | 29.2 | 8.3 |
| 0 0 2 | 7.9857 | 11.07 | 2 | 396.0 | 8.9 | 15.3 | 2.2 |
| 1 1 1 | 6.1499 | 14.39 | 2 | 138.7 | 0.6 | 29.5 | 5.0 |
| 0 1 −2 | 5.7669 | 15.35 | 2 | 129.4 | 0.5 | 59.3 | 17.6 |
| 1 −1 0 | 5.5938 | 15.83 | 2 | 248.5 | 1.7 | 29.0 | 4.0 |
| 1 1 2 | 5.5316 | 16.01 | 2 | 219.1 | 1.3 | 29.7 | 4.1 |
| 0 2 1 | 5.5307 | 16.01 | 2 | 283.7 | 2.2 | 51.1 | 12.0 |
| −1 1 1 | 5.2968 | 16.72 | 2 | 81.3 | 0.2 | 27.6 | 3.2 |
| 0 2 2 | 5.0834 | 17.43 | 2 | 184.7 | 0.8 | 28.9 | 3.3 |
| 1 −1 2 | 4.5591 | 19.45 | 2 | 230.4 | 1.0 | 33.6 | 3.5 |
| −1 2 1 | 4.0616 | 21.87 | 2 | 243.0 | 0.8 | 39.9 | 4.0 |
| 1 0 −3 | 3.9352 | 22.58 | 2 | 238.5 | 0.7 | 39.5 | 3.7 |
| 1 1 4 | 3.8156 | 23.29 | 2 | 262.6 | 0.9 | 59.7 | 7.9 |
| 0 3 0 | 3.5878 | 24.80 | 2 | 382.7 | 1.6 | 41.0 | 3.3 |
| 2 0 1 | 3.4482 | 25.82 | 2 | 347.1 | 1.2 | 53.7 | 5.3 |
| 0 3 3 | 3.3890 | 26.28 | 2 | 501.3 | 2.4 | 77.7 | 10.6 |
| 2 1 2 | 3.3419 | 26.65 | 2 | 393.8 | 1.4 | 50.0 | 4.3 |
| 2 1 0 | 3.3300 | 26.75 | 2 | 359.1 | 1.2 | 57.1 | 5.5 |
| 2 0 2 | 3.3226 | 26.81 | 2 | 375.1 | 1.3 | 54.3 | 5.0 |
| 0 1 5 | 3.2924 | 27.06 | 2 | 368.7 | 1.2 | 64.6 | 6.9 |
| −1 1 4 | 3.2662 | 27.28 | 2 | 449.2 | 1.8 | 66.3 | 7.2 |
| 1 3 3 | 3.2507 | 27.41 | 2 | 369.1 | 1.2 | 45.3 | 3.3 |
| 1 1 5 | 3.1871 | 27.97 | 2 | 523.4 | 2.3 | 59.9 | 5.6 |
| 2 1 3 | 3.1469 | 28.34 | 2 | 376.7 | 1.2 | 70.7 | 7.6 |
| −1 3 1 | 3.1180 | 28.61 | 2 | 428.2 | 1.5 | 58.0 | 5.0 |
| 1 −2 3 | 3.0944 | 28.83 | 2 | 357.4 | 1.0 | 52.2 | 4.0 |
| 2 0 3 | 3.0875 | 28.89 | 2 | 636.4 | 3.2 | 86.4 | 11.0 |
| 0 3 4 | 3.0732 | 29.03 | 2 | 514.9 | 2.1 | 88.6 | 11.4 |
| 1 3 −1 | 3.0377 | 29.38 | 2 | 456.6 | 1.6 | 54.4 | 4.2 |
| 1 3 4 | 3.0042 | 29.71 | 2 | 515.7 | 2.0 | 84.6 | 10.0 |
| −2 1 2 | 2.9048 | 30.76 | 2 | 214.7 | 0.3 | 49.8 | 3.2 |
| 0 1 −5 | 2.8745 | 31.09 | 2 | 437.9 | 1.3 | 60.5 | 4.7 |
| 2 1 −2 | 2.8608 | 31.24 | 2 | 350.7 | 0.8 | 56.5 | 4.0 |
| −1 3 3 | 2.8602 | 31.25 | 2 | 312.2 | 0.6 | 83.6 | 8.9 |
| 2 −1 3 | 2.8163 | 31.75 | 2 | 371.8 | 0.9 | 68.8 | 5.8 |
| −1 1 5 | 2.7865 | 32.10 | 2 | 264.5 | 0.4 | 66.5 | 5.3 |
| −2 2 1 | 2.7599 | 32.41 | 2 | 343.6 | 0.7 | 68.7 | 5.6 |
| 1 3 −2 | 2.7586 | 32.43 | 2 | 330.2 | 0.7 | 69.7 | 5.7 |
| 1 0 −5 | 2.7463 | 32.58 | 2 | 237.0 | 0.3 | 59.0 | 4.1 |
| 0 3 −3 | 2.6835 | 33.36 | 2 | 326.3 | 0.6 | 55.9 | 3.5 |
| 1 4 2 | 2.6821 | 33.38 | 2 | 421.4 | 1.0 | 67.4 | 5.1 |
| 2 3 2 | 2.6798 | 33.41 | 2 | 415.5 | 1.0 | 71.0 | 5.6 |
| −2 1 3 | 2.6677 | 33.57 | 2 | 316.4 | 0.6 | 56.4 | 3.5 |
| 0 2 6 | 2.6619 | 33.64 | 2 | 320.6 | 0.6 | 65.2 | 4.7 |
| 2 3 1 | 2.6593 | 33.68 | 2 | 70.7 | 0.0 | 61.7 | 4.2 |
| 1 4 1 | 2.6593 | 33.68 | 2 | 173.2 | 0.2 | 70.6 | 5.5 |
| 2 −2 2 | 2.6311 | 34.05 | 2 | 350.5 | 0.7 | 58.4 | 3.7 |
| 1 4 3 | 2.6310 | 34.05 | 2 | 363.7 | 0.7 | 92.6 | 9.3 |
| 2 3 3 | 2.6267 | 34.11 | 2 | 342.1 | 0.6 | 91.3 | 9.0 |
| 2 1 5 | 2.6048 | 34.40 | 2 | 269.3 | 0.4 | 56.3 | 3.4 |
| 2 1 −3 | 2.5824 | 34.71 | 2 | 172.3 | 0.2 | 59.5 | 3.7 |
| 2 −1 4 | 2.5724 | 34.85 | 2 | 55.3 | 0.0 | 80.3 | 6.7 |
| 1 1 −5 | 2.5512 | 35.15 | 2 | 309.2 | 0.5 | 60.8 | 3.8 |
| 2 0 5 | 2.5233 | 35.55 | 2 | 366.1 | 0.7 | 75.0 | 5.6 |
| 0 2 −5 | 2.4898 | 36.04 | 2 | 171.7 | 0.1 | 61.1 | 3.6 |
| −1 4 1 | 2.4817 | 36.17 | 2 | 457.3 | 1.0 | 65.2 | 4.1 |
| 2 −2 3 | 2.4654 | 36.41 | 2 | 382.6 | 0.7 | 82.6 | 6.5 |
| 2 3 −1 | 2.4308 | 36.95 | 2 | 963.2 | 4.3 | 167.8 | 26.2 |
| 1 4 −1 | 2.4274 | 37.00 | 2 | 570.4 | 1.5 | 83.3 | 6.4 |
| −2 1 4 | 2.4227 | 37.08 | 2 | 316.2 | 0.5 | 78.4 | 5.7 |
| −1 1 6 | 2.4135 | 37.22 | 2 | 472.6 | 1.0 | 82.3 | 6.2 |
| −1 3 5 | 2.4044 | 37.37 | 2 | 303.5 | 0.4 | 93.1 | 7.9 |
| 0 3 −4 | 2.3908 | 37.59 | 2 | 493.7 | 1.1 | 77.4 | 5.4 |
| −1 4 3 | 2.3837 | 37.71 | 2 | 442.0 | 0.9 | 103.6 | 9.6 |
| 0 4 5 | 2.3665 | 37.99 | 2 | 502.6 | 1.1 | 83.2 | 6.1 |
| 1 4 5 | 2.3644 | 38.03 | 2 | 512.0 | 1.1 | 68.1 | 4.1 |
| 1 −4 1 | 2.3564 | 38.16 | 2 | 583.4 | 1.5 | 117.2 | 12.0 |
| 2 2 −3 | 2.3534 | 38.21 | 2 | 452.2 | 0.9 | 110.1 | 10.6 |
| 0 1 7 | 2.3532 | 38.21 | 2 | 557.0 | 1.3 | 78.8 | 5.4 |
| 1 1 7 | 2.3473 | 38.31 | 2 | 382.8 | 0.6 | 82.0 | 5.9 |
| 2 −3 1 | 2.3429 | 38.39 | 2 | 390.5 | 0.6 | 93.8 | 7.6 |
| 2 −1 5 | 2.3313 | 38.59 | 2 | 485.6 | 1.0 | 77.9 | 5.2 |
| 1 2 7 | 2.3231 | 38.73 | 2 | 295.5 | 0.4 | 103.4 | 9.1 |
| −2 2 4 | 2.3022 | 39.10 | 2 | 515.5 | 1.1 | 103.8 | 9.0 |
| 1 −3 4 | 2.2844 | 39.41 | 2 | 593.7 | 1.4 | 84.5 | 5.9 |
| 3 0 2 | 2.2814 | 39.47 | 2 | 484.0 | 0.9 | 68.1 | 3.8 |
| 2 −2 4 | 2.2796 | 39.50 | 2 | 494.8 | 1.0 | 104.5 | 9.0 |
| −1 4 4 | 2.2671 | 39.73 | 2 | 608.3 | 1.4 | 88.5 | 6.4 |
| 2 3 −2 | 2.2650 | 39.76 | 2 | 548.3 | 1.2 | 69.6 | 3.9 |
| 1 0 7 | 2.2648 | 39.77 | 2 | 630.9 | 1.6 | 103.6 | 8.7 |
| 3 1 0 | 2.2642 | 39.78 | 2 | 377.6 | 0.6 | 75.4 | 4.6 |
| 1 4 −2 | 2.2609 | 39.84 | 2 | 485.7 | 0.9 | 95.5 | 7.4 |
| −2 3 3 | 2.2353 | 40.32 | 2 | 354.2 | 0.5 | 88.9 | 6.3 |
| 1 −4 2 | 2.2320 | 40.38 | 2 | 416.1 | 0.7 | 80.6 | 5.1 |
| 3 2 2 | 2.2173 | 40.66 | 2 | 290.9 | 0.3 | 78.9 | 4.9 |
| 2 4 4 | 2.2170 | 40.66 | 2 | 412.2 | 0.6 | 64.3 | 3.2 |
| 3 0 −1 | 2.2132 | 40.74 | 2 | 375.8 | 0.5 | 80.6 | 5.1 |
| 3 −1 1 | 2.2049 | 40.90 | 2 | 643.9 | 1.5 | 105.8 | 8.7 |
| 1 3 7 | 2.2014 | 40.96 | 2 | 259.4 | 0.2 | 78.4 | 4.7 |
| 1 4 6 | 2.1934 | 41.12 | 2 | 437.9 | 0.7 | 79.9 | 4.9 |
| −2 1 5 | 2.1923 | 41.14 | 2 | 352.1 | 0.4 | 75.2 | 4.3 |
| 2 0 −5 | 2.1827 | 41.33 | 2 | 700.9 | 1.8 | 103.0 | 8.1 |
| 0 4 6 | 2.1813 | 41.36 | 2 | 452.0 | 0.7 | 84.4 | 5.4 |
| 0 2 −6 | 2.1812 | 41.36 | 2 | 193.0 | 0.1 | 97.5 | 7.2 |
| 3 −1 2 | 2.1698 | 41.59 | 2 | 317.2 | 0.4 | 71.0 | 3.8 |
| 3 2 0 | 2.1563 | 41.86 | 2 | 305.2 | 0.3 | 67.2 | 3.4 |
| 0 5 0 | 2.1527 | 41.93 | 2 | 367.6 | 0.5 | 84.6 | 5.3 |
| 0 3 −5 | 2.1376 | 42.25 | 2 | 339.5 | 0.4 | 79.2 | 4.6 |
| 2 −3 3 | 2.1308 | 42.38 | 2 | 333.3 | 0.4 | 93.9 | 6.4 |
| 3 2 4 | 2.1173 | 42.67 | 2 | 308.4 | 0.3 | 76.4 | 4.2 |
| 3 0 −2 | 2.1136 | 42.75 | 2 | 404.3 | 0.5 | 85.4 | 5.2 |
| 1 −1 7 | 2.1049 | 42.93 | 2 | 281.6 | 0.3 | 75.6 | 4.1 |
| 1 5 0 | 2.0972 | 43.10 | 2 | 397.7 | 0.5 | 77.4 | 4.2 |
| 2 −2 5 | 2.0934 | 43.18 | 2 | 490.9 | 0.8 | 98.1 | 6.8 |
| 3 1 −2 | 2.0746 | 43.59 | 2 | 205.4 | 0.1 | 97.1 | 6.5 |
| −3 1 2 | 2.0735 | 43.62 | 2 | 402.8 | 0.5 | 74.4 | 3.8 |
| 0 5 −1 | 2.0668 | 43.77 | 2 | 180.2 | 0.1 | 71.2 | 3.5 |
| 1 2 8 | 2.0598 | 43.92 | 2 | 257.9 | 0.2 | 92.3 | 5.8 |
| 0 5 5 | 2.0334 | 44.52 | 2 | 329.0 | 0.3 | 73.6 | 3.6 |
| 1 2 −6 | 2.0266 | 44.68 | 2 | 511.5 | 0.8 | 111.8 | 8.3 |
| 1 4 7 | 2.0217 | 44.79 | 2 | 238.4 | 0.2 | 85.8 | 4.9 |
| −1 5 3 | 2.0121 | 45.02 | 2 | 408.8 | 0.5 | 94.5 | 5.8 |
| 2 4 6 | 2.0070 | 45.14 | 2 | 535.7 | 0.8 | 100.4 | 6.6 |
| 1 5 −1 | 2.0068 | 45.14 | 2 | 251.1 | 0.2 | 78.8 | 4.0 |
| 3 3 4 | 2.0046 | 45.20 | 2 | 591.0 | 1.0 | 122.0 | 9.7 |
| 0 4 7 | 2.0015 | 45.27 | 2 | 379.4 | 0.4 | 70.7 | 3.2 |
| 0 0 8 | 1.9964 | 45.39 | 2 | 420.9 | 0.5 | 75.5 | 3.7 |
| 2 −3 4 | 1.9959 | 45.40 | 2 | 449.1 | 0.6 | 100.0 | 6.4 |
| 2 4 −2 | 1.9719 | 45.99 | 2 | 395.5 | 0.4 | 94.4 | 5.6 |
| 0 3 8 | 1.9630 | 46.21 | 2 | 340.0 | 0.3 | 80.7 | 4.1 |
| 1 −4 4 | 1.9407 | 46.77 | 2 | 414.9 | 0.5 | 97.3 | 5.8 |
| 3 3 5 | 1.9332 | 46.96 | 2 | 389.4 | 0.4 | 86.6 | 4.6 |
| 3 3 −1 | 1.9145 | 47.45 | 2 | 370.2 | 0.4 | 89.0 | 4.7 |
| 1 5 −2 | 1.8997 | 47.84 | 2 | 576.0 | 0.9 | 103.7 | 6.3 |
| 2 5 5 | 1.8854 | 48.23 | 2 | 420.8 | 0.4 | 88.9 | 4.6 |
| 3 4 2 | 1.8774 | 48.45 | 2 | 297.0 | 0.2 | 80.5 | 3.7 |
| −3 3 1 | 1.8543 | 49.09 | 2 | 385.4 | 0.4 | 97.2 | 5.3 |
| 3 4 4 | 1.8510 | 49.19 | 2 | 431.8 | 0.5 | 95.2 | 5.1 |
| 0 6 4 | 1.8125 | 50.30 | 2 | 417.5 | 0.4 | 87.2 | 4.1 |
| 0 5 7 | 1.8043 | 50.54 | 2 | 272.0 | 0.2 | 88.2 | 4.2 |
| −2 5 1 | 1.7798 | 51.29 | 2 | 392.2 | 0.3 | 80.6 | 3.4 |
| 2 6 2 | 1.7068 | 53.66 | 2 | 443.2 | 0.4 | 97.8 | 4.7 |
| 4 0 3 | 1.7014 | 53.84 | 2 | 576.9 | 0.7 | 97.7 | 4.6 |
| 4 −1 0 | 1.6705 | 54.92 | 2 | 426.1 | 0.3 | 89.1 | 3.7 |
| 1 0 −9 | 1.6605 | 55.28 | 2 | 235.4 | 0.1 | 90.9 | 3.8 |
| 4 3 2 | 1.6366 | 56.15 | 2 | 309.9 | 0.2 | 92.1 | 3.8 |
| 4 2 5 | 1.6284 | 56.46 | 2 | 374.1 | 0.2 | 102.3 | 4.7 |
| 4 0 −2 | 1.6250 | 56.59 | 2 | 425.1 | 0.3 | 103.7 | 4.8 |
| 2 2 10 | 1.5936 | 57.81 | 2 | 550.8 | 0.5 | 97.7 | 4.1 |
| 1 7 2 | 1.5797 | 58.37 | 2 | 435.6 | 0.3 | 101.9 | 4.4 |
| 1 3 −8 | 1.5175 | 61.01 | 2 | 434.7 | 0.3 | 99.4 | 3.9 |
| −2 6 4 | 1.5170 | 61.03 | 2 | 447.8 | 0.3 | 101.0 | 4.1 |
| −2 1 9 | 1.5123 | 61.24 | 2 | 222.5 | 0.1 | 92.3 | 3.4 |
| 3 0 9 | 1.5101 | 61.34 | 2 | 424.4 | 0.3 | 95.4 | 3.6 |
| 4 1 7 | 1.5065 | 61.51 | 2 | 253.9 | 0.1 | 90.8 | 3.2 |
| 4 1 −5 | 1.4032 | 66.59 | 2 | 407.6 | 0.2 | 98.2 | 3.4 |
| 3 −6 0 | 1.3630 | 68.83 | 2 | 472.6 | 0.3 | 99.7 | 3.3 |

### Limits

As a test, six supercells were drawn from the harmonic phonons' own distribution of displacements, with zero-point motion. This is the rms force that the harmonic constants miss in them, as a share of the whole, at the first of 100, 300 and 600 K where it passes 40%. The test's supercell is smaller than the phonons', and has harmonic constants of its own. A large share need not shift an element's mean frequency much.

| T (K) | All atoms of S36 | F | K | Rb | Au | Hg | Tl |
| --- | --- | --- | --- | --- | --- | --- | --- |
| 300 | 42% | 42% | 45% | 48% | 37% | 47% | 38% |

Texture, absorption, anomalous scattering and diffuse scattering are left out. The peaks' angles have no error bar, since the learned potential's relaxed structure is too far from DFT's for their lines to be compared. Neutrons are strongly absorbed by natural Hg, and that absorption is left out. For these phonons DFT's structure of S36 was relaxed afresh in the learned potential, which changed it by 1.5% in volume and up to 1.04 Å in an atom's place. Only the thermal motion and expansion come from the result, which can differ from the search's structure too. In S36 42% of the rms force at 300 K isn't harmonic, so its values at that temperature and above are rough. No separate long-range electric term is added to the phonons, so the splitting of longitudinal from transverse optical modes is missing at Γ and rough near it.

## Local structure and the atoms' vibrations of polymorph S36

The phonons here are calculated in the learned interatomic potential that was used for the structure search.

Total scattering and X-ray absorption fine structure see distances between atoms, blurred by vibration. Neighbours tend to move together, so the blur is less than their separate motions would give. For two atoms joined by the unit vector d, the mean square relative displacement is σ² = d·U₁·d + d·U₂·d − 2⟨(d·u₁)(d·u₂)⟩, where U is an atom's own mean square displacement and the last term is summed over all the phonons with their phases.

### Polymorph S36

The phonons are the learned potential's, from a supercell of 1920 atoms and a mesh of 10×6×4 wave vectors. Distances are those of its static structure, with no thermal expansion.

#### Near contacts

Each row is a set of contacts that symmetry makes equal, in the first shell of its two elements. Two elements are listed if their shortest distance is within 1.25 times the larger of their nearest-neighbour distances. A shell ends at the widest gap in their distances that begins within 1.35 times the shortest. σ² is in Å². The last column is the share of the two atoms' separate motion at 300 K that their moving together removes.

| Pair | Length (Å) | In the primitive cell | σ² at 20 K | σ² at 100 K | σ² at 200 K | σ² at 300 K | σ² at 450 K | σ² at 600 K | Correlation |
| --- | --- | --- | --- | --- | --- | --- | --- | --- | --- |
| K–F | 2.481 | 1 | 0.0050 | 0.0055 | 0.0075 | 0.0101 | 0.0143 | 0.0186 | 77% |
| K–F | 2.497 | 1 | 0.0052 | 0.0058 | 0.0080 | 0.0108 | 0.0153 | 0.0200 | 75% |
| K–F | 2.520 | 1 | 0.0050 | 0.0057 | 0.0079 | 0.0107 | 0.0152 | 0.0199 | 68% |
| K–F | 2.550 | 1 | 0.0056 | 0.0068 | 0.0099 | 0.0136 | 0.0196 | 0.0258 | 71% |
| K–F | 2.566 | 1 | 0.0060 | 0.0071 | 0.0104 | 0.0143 | 0.0207 | 0.0271 | 70% |
| K–F | 2.566 | 1 | 0.0061 | 0.0071 | 0.0104 | 0.0143 | 0.0206 | 0.0271 | 74% |
| K–F | 2.567 | 1 | 0.0058 | 0.0069 | 0.0101 | 0.0139 | 0.0200 | 0.0262 | 68% |
| K–F | 2.574 | 1 | 0.0054 | 0.0066 | 0.0096 | 0.0132 | 0.0189 | 0.0248 | 61% |
| K–F | 2.576 | 1 | 0.0060 | 0.0071 | 0.0103 | 0.0142 | 0.0204 | 0.0268 | 74% |
| K–F | 2.600 | 1 | 0.0063 | 0.0075 | 0.0110 | 0.0153 | 0.0220 | 0.0290 | 68% |
| K–F | 2.602 | 1 | 0.0061 | 0.0075 | 0.0112 | 0.0155 | 0.0225 | 0.0296 | 56% |
| K–F | 2.602 | 1 | 0.0062 | 0.0073 | 0.0106 | 0.0147 | 0.0212 | 0.0279 | 60% |
| K–F | 2.604 | 1 | 0.0065 | 0.0077 | 0.0115 | 0.0159 | 0.0230 | 0.0303 | 68% |
| K–F | 2.607 | 1 | 0.0068 | 0.0089 | 0.0141 | 0.0199 | 0.0290 | 0.0383 | 77% |
| K–F | 2.621 | 1 | 0.0064 | 0.0079 | 0.0119 | 0.0166 | 0.0240 | 0.0316 | 60% |
| K–F | 2.622 | 1 | 0.0063 | 0.0077 | 0.0115 | 0.0160 | 0.0231 | 0.0304 | 61% |
| K–F | 2.637 | 1 | 0.0074 | 0.0097 | 0.0153 | 0.0217 | 0.0318 | 0.0419 | 74% |
| K–F | 2.647 | 1 | 0.0074 | 0.0095 | 0.0150 | 0.0213 | 0.0311 | 0.0410 | 60% |
| K–F | 2.654 | 1 | 0.0067 | 0.0090 | 0.0141 | 0.0200 | 0.0291 | 0.0384 | 48% |
| K–F | 2.654 | 1 | 0.0070 | 0.0089 | 0.0138 | 0.0194 | 0.0283 | 0.0373 | 58% |
| K–F | 2.654 | 1 | 0.0074 | 0.0095 | 0.0148 | 0.0210 | 0.0306 | 0.0404 | 61% |
| K–F | 2.673 | 1 | 0.0077 | 0.0100 | 0.0159 | 0.0226 | 0.0331 | 0.0437 | 62% |
| K–F | 2.674 | 1 | 0.0076 | 0.0097 | 0.0154 | 0.0218 | 0.0318 | 0.0420 | 52% |
| K–F | 2.675 | 1 | 0.0073 | 0.0104 | 0.0169 | 0.0242 | 0.0354 | 0.0468 | 51% |
| K–F | 2.678 | 1 | 0.0080 | 0.0108 | 0.0176 | 0.0251 | 0.0368 | 0.0487 | 60% |
| K–F | 2.679 | 1 | 0.0079 | 0.0109 | 0.0178 | 0.0254 | 0.0372 | 0.0492 | 59% |
| K–F | 2.737 | 1 | 0.0100 | 0.0154 | 0.0264 | 0.0383 | 0.0565 | 0.0750 | 56% |
| K–F | 2.740 | 1 | 0.0091 | 0.0136 | 0.0229 | 0.0331 | 0.0489 | 0.0647 | 47% |
| K–F | 2.809 | 1 | 0.0103 | 0.0159 | 0.0275 | 0.0400 | 0.0591 | 0.0784 | 31% |
| K–F | 2.842 | 1 | 0.0116 | 0.0200 | 0.0356 | 0.0521 | 0.0772 | 0.1026 | 37% |
| K–F | 2.848 | 1 | 0.0149 | 0.0312 | 0.0580 | 0.0858 | 0.1278 | 0.1700 | 13% |
| K–F | 2.850 | 1 | 0.0126 | 0.0237 | 0.0429 | 0.0631 | 0.0938 | 0.1247 | 14% |
| K–F | 2.883 | 1 | 0.0132 | 0.0256 | 0.0469 | 0.0691 | 0.1027 | 0.1366 | 28% |
| K–F | 2.899 | 1 | 0.0119 | 0.0220 | 0.0398 | 0.0583 | 0.0867 | 0.1151 | 9% |
| K–F | 2.929 | 1 | 0.0104 | 0.0224 | 0.0410 | 0.0603 | 0.0896 | 0.1191 | −2% |
| K–F | 2.977 | 1 | 0.0130 | 0.0250 | 0.0456 | 0.0670 | 0.0997 | 0.1325 | 0% |
| K–F | 3.056 | 1 | 0.0109 | 0.0230 | 0.0420 | 0.0619 | 0.0919 | 0.1222 | −9% |
| K–F | 3.065 | 1 | 0.0112 | 0.0227 | 0.0412 | 0.0606 | 0.0900 | 0.1196 | −6% |
| K–F | 3.272 | 1 | 0.0157 | 0.0407 | 0.0772 | 0.1146 | 0.1710 | 0.2276 | −28% |
| Rb–F | 2.661 | 1 | 0.0049 | 0.0058 | 0.0085 | 0.0118 | 0.0170 | 0.0223 | 73% |
| Rb–F | 2.672 | 1 | 0.0053 | 0.0063 | 0.0093 | 0.0130 | 0.0188 | 0.0247 | 70% |
| Rb–F | 2.678 | 1 | 0.0054 | 0.0067 | 0.0102 | 0.0143 | 0.0208 | 0.0274 | 68% |
| Rb–F | 2.694 | 1 | 0.0052 | 0.0069 | 0.0108 | 0.0152 | 0.0221 | 0.0291 | 65% |
| Rb–F | 2.719 | 1 | 0.0056 | 0.0071 | 0.0109 | 0.0154 | 0.0224 | 0.0295 | 64% |
| Rb–F | 2.735 | 1 | 0.0061 | 0.0077 | 0.0121 | 0.0170 | 0.0249 | 0.0328 | 62% |
| Rb–F | 2.744 | 1 | 0.0065 | 0.0083 | 0.0131 | 0.0186 | 0.0272 | 0.0359 | 65% |
| Rb–F | 2.744 | 1 | 0.0065 | 0.0084 | 0.0134 | 0.0190 | 0.0278 | 0.0367 | 61% |
| Rb–F | 2.749 | 1 | 0.0064 | 0.0084 | 0.0134 | 0.0190 | 0.0278 | 0.0368 | 65% |
| Rb–F | 2.754 | 1 | 0.0058 | 0.0076 | 0.0118 | 0.0167 | 0.0243 | 0.0321 | 62% |
| Rb–F | 2.766 | 1 | 0.0064 | 0.0085 | 0.0136 | 0.0194 | 0.0283 | 0.0374 | 54% |
| Rb–F | 2.768 | 1 | 0.0063 | 0.0084 | 0.0135 | 0.0192 | 0.0282 | 0.0372 | 65% |
| Rb–F | 2.770 | 1 | 0.0062 | 0.0081 | 0.0129 | 0.0184 | 0.0269 | 0.0355 | 62% |
| Rb–F | 2.781 | 1 | 0.0064 | 0.0086 | 0.0138 | 0.0197 | 0.0289 | 0.0382 | 58% |
| Rb–F | 2.783 | 1 | 0.0064 | 0.0085 | 0.0136 | 0.0194 | 0.0284 | 0.0375 | 54% |
| Rb–F | 2.785 | 1 | 0.0062 | 0.0086 | 0.0139 | 0.0198 | 0.0291 | 0.0384 | 66% |
| Rb–F | 2.793 | 1 | 0.0057 | 0.0082 | 0.0133 | 0.0190 | 0.0277 | 0.0367 | 49% |
| Rb–F | 2.795 | 1 | 0.0068 | 0.0098 | 0.0163 | 0.0234 | 0.0344 | 0.0455 | 57% |
| Rb–F | 2.805 | 1 | 0.0059 | 0.0090 | 0.0149 | 0.0214 | 0.0314 | 0.0416 | 53% |
| Rb–F | 2.809 | 1 | 0.0065 | 0.0095 | 0.0158 | 0.0226 | 0.0332 | 0.0439 | 55% |
| Rb–F | 2.815 | 1 | 0.0070 | 0.0097 | 0.0160 | 0.0229 | 0.0337 | 0.0446 | 55% |
| Rb–F | 2.827 | 1 | 0.0068 | 0.0092 | 0.0149 | 0.0214 | 0.0313 | 0.0414 | 45% |
| Rb–F | 2.837 | 1 | 0.0068 | 0.0096 | 0.0158 | 0.0226 | 0.0332 | 0.0439 | 51% |
| Rb–F | 2.851 | 1 | 0.0064 | 0.0092 | 0.0151 | 0.0216 | 0.0317 | 0.0419 | 45% |
| Rb–F | 2.853 | 1 | 0.0072 | 0.0103 | 0.0171 | 0.0246 | 0.0362 | 0.0479 | 43% |
| Rb–F | 2.853 | 1 | 0.0071 | 0.0103 | 0.0172 | 0.0247 | 0.0364 | 0.0482 | 45% |
| Rb–F | 2.854 | 1 | 0.0078 | 0.0136 | 0.0238 | 0.0347 | 0.0513 | 0.0681 | 53% |
| Rb–F | 2.858 | 1 | 0.0073 | 0.0108 | 0.0183 | 0.0265 | 0.0390 | 0.0516 | 43% |
| Rb–F | 2.867 | 1 | 0.0069 | 0.0098 | 0.0161 | 0.0231 | 0.0340 | 0.0450 | 44% |
| Rb–F | 2.880 | 1 | 0.0062 | 0.0113 | 0.0197 | 0.0287 | 0.0423 | 0.0561 | 35% |
| Rb–F | 2.926 | 1 | 0.0075 | 0.0113 | 0.0191 | 0.0276 | 0.0406 | 0.0538 | 34% |
| Rb–F | 2.963 | 1 | 0.0120 | 0.0259 | 0.0483 | 0.0713 | 0.1063 | 0.1414 | 31% |
| Rb–F | 2.967 | 1 | 0.0070 | 0.0137 | 0.0243 | 0.0355 | 0.0525 | 0.0697 | 22% |
| Rb–F | 2.969 | 1 | 0.0123 | 0.0276 | 0.0517 | 0.0764 | 0.1139 | 0.1516 | 23% |
| Rb–F | 2.970 | 1 | 0.0081 | 0.0141 | 0.0248 | 0.0362 | 0.0536 | 0.0711 | 31% |
| Rb–F | 2.975 | 1 | 0.0101 | 0.0184 | 0.0333 | 0.0488 | 0.0725 | 0.0964 | 32% |
| Rb–F | 2.988 | 1 | 0.0104 | 0.0186 | 0.0336 | 0.0494 | 0.0734 | 0.0975 | 30% |
| Rb–F | 3.006 | 1 | 0.0076 | 0.0152 | 0.0274 | 0.0400 | 0.0594 | 0.0788 | 18% |
| Rb–F | 3.014 | 1 | 0.0111 | 0.0200 | 0.0364 | 0.0535 | 0.0796 | 0.1058 | 22% |
| Rb–F | 3.033 | 1 | 0.0099 | 0.0183 | 0.0331 | 0.0485 | 0.0721 | 0.0958 | 16% |
| Rb–F | 3.057 | 1 | 0.0081 | 0.0151 | 0.0269 | 0.0393 | 0.0583 | 0.0774 | 18% |
| Rb–F | 3.201 | 1 | 0.0081 | 0.0154 | 0.0273 | 0.0400 | 0.0593 | 0.0787 | 7% |
| Rb–F | 3.275 | 1 | 0.0211 | 0.0631 | 0.1226 | 0.1828 | 0.2734 | 0.3642 | −27% |
| Rb–F | 3.530 | 1 | 0.0172 | 0.0470 | 0.0904 | 0.1345 | 0.2011 | 0.2677 | −26% |
| Rb–F | 3.535 | 1 | 0.0144 | 0.0350 | 0.0663 | 0.0984 | 0.1469 | 0.1956 | −11% |
| Au–F | 2.262 | 1 | 0.0038 | 0.0045 | 0.0064 | 0.0088 | 0.0125 | 0.0164 | 71% |
| Au–F | 2.495 | 1 | 0.0066 | 0.0110 | 0.0189 | 0.0274 | 0.0404 | 0.0536 | 43% |
| Hg–F | 2.111 | 1 | 0.0025 | 0.0026 | 0.0030 | 0.0037 | 0.0049 | 0.0063 | 87% |
| Hg–F | 2.163 | 1 | 0.0029 | 0.0031 | 0.0038 | 0.0048 | 0.0066 | 0.0085 | 86% |
| Hg–F | 2.170 | 1 | 0.0028 | 0.0030 | 0.0038 | 0.0048 | 0.0066 | 0.0085 | 87% |
| Hg–F | 2.173 | 1 | 0.0029 | 0.0032 | 0.0040 | 0.0051 | 0.0070 | 0.0091 | 83% |
| Hg–F | 2.179 | 1 | 0.0030 | 0.0031 | 0.0039 | 0.0050 | 0.0069 | 0.0089 | 87% |
| Hg–F | 2.192 | 1 | 0.0028 | 0.0030 | 0.0038 | 0.0048 | 0.0066 | 0.0085 | 87% |
| Hg–F | 2.206 | 1 | 0.0030 | 0.0033 | 0.0041 | 0.0053 | 0.0073 | 0.0095 | 86% |
| Hg–F | 2.207 | 1 | 0.0030 | 0.0033 | 0.0042 | 0.0055 | 0.0076 | 0.0099 | 78% |
| Hg–F | 2.228 | 1 | 0.0033 | 0.0036 | 0.0047 | 0.0061 | 0.0086 | 0.0111 | 88% |
| Hg–F | 2.236 | 1 | 0.0036 | 0.0041 | 0.0056 | 0.0075 | 0.0107 | 0.0139 | 84% |
| Hg–F | 2.268 | 1 | 0.0035 | 0.0039 | 0.0053 | 0.0071 | 0.0101 | 0.0131 | 76% |
| Hg–F | 2.302 | 1 | 0.0038 | 0.0047 | 0.0068 | 0.0093 | 0.0133 | 0.0174 | 80% |
| Hg–F | 2.326 | 1 | 0.0045 | 0.0056 | 0.0084 | 0.0117 | 0.0169 | 0.0222 | 71% |
| Hg–F | 2.343 | 1 | 0.0044 | 0.0055 | 0.0082 | 0.0115 | 0.0166 | 0.0218 | 68% |
| Hg–F | 2.353 | 1 | 0.0044 | 0.0053 | 0.0077 | 0.0107 | 0.0155 | 0.0203 | 75% |
| Hg–F | 2.378 | 1 | 0.0050 | 0.0063 | 0.0097 | 0.0137 | 0.0199 | 0.0263 | 59% |
| Hg–F | 2.385 | 1 | 0.0044 | 0.0060 | 0.0095 | 0.0133 | 0.0194 | 0.0255 | 66% |
| Hg–F | 2.414 | 1 | 0.0052 | 0.0068 | 0.0106 | 0.0149 | 0.0218 | 0.0287 | 69% |
| Hg–F | 2.557 | 1 | 0.0065 | 0.0102 | 0.0172 | 0.0249 | 0.0368 | 0.0487 | 64% |
| Hg–F | 2.586 | 1 | 0.0086 | 0.0183 | 0.0335 | 0.0493 | 0.0733 | 0.0975 | 14% |
| Hg–F | 2.650 | 1 | 0.0098 | 0.0201 | 0.0370 | 0.0545 | 0.0812 | 0.1079 | 32% |
| Hg–F | 2.777 | 1 | 0.0119 | 0.0275 | 0.0517 | 0.0767 | 0.1143 | 0.1521 | −5% |
| Tl–F | 2.116 | 1 | 0.0025 | 0.0025 | 0.0029 | 0.0035 | 0.0047 | 0.0060 | 89% |
| Tl–F | 2.119 | 1 | 0.0024 | 0.0025 | 0.0028 | 0.0034 | 0.0046 | 0.0058 | 89% |
| Tl–F | 2.131 | 1 | 0.0025 | 0.0026 | 0.0030 | 0.0037 | 0.0050 | 0.0063 | 88% |
| Tl–F | 2.132 | 1 | 0.0025 | 0.0025 | 0.0029 | 0.0036 | 0.0047 | 0.0060 | 90% |
| Tl–F | 2.139 | 1 | 0.0026 | 0.0027 | 0.0032 | 0.0040 | 0.0054 | 0.0069 | 88% |
| Tl–F | 2.147 | 1 | 0.0027 | 0.0028 | 0.0033 | 0.0041 | 0.0055 | 0.0070 | 90% |
| Tl–F | 2.155 | 1 | 0.0027 | 0.0027 | 0.0032 | 0.0040 | 0.0054 | 0.0070 | 89% |
| Tl–F | 2.158 | 1 | 0.0028 | 0.0029 | 0.0034 | 0.0043 | 0.0059 | 0.0075 | 88% |
| Tl–F | 2.158 | 1 | 0.0026 | 0.0027 | 0.0032 | 0.0040 | 0.0054 | 0.0070 | 89% |
| Tl–F | 2.159 | 1 | 0.0026 | 0.0027 | 0.0031 | 0.0039 | 0.0052 | 0.0067 | 87% |
| Tl–F | 2.164 | 1 | 0.0027 | 0.0028 | 0.0034 | 0.0043 | 0.0058 | 0.0074 | 88% |
| Tl–F | 2.165 | 1 | 0.0027 | 0.0028 | 0.0034 | 0.0042 | 0.0058 | 0.0074 | 86% |
| Tl–F | 2.169 | 1 | 0.0028 | 0.0030 | 0.0037 | 0.0047 | 0.0064 | 0.0083 | 87% |
| Tl–F | 2.185 | 1 | 0.0030 | 0.0032 | 0.0040 | 0.0051 | 0.0071 | 0.0092 | 88% |
| Tl–F | 2.189 | 1 | 0.0029 | 0.0030 | 0.0037 | 0.0047 | 0.0065 | 0.0083 | 88% |
| Tl–F | 2.197 | 1 | 0.0030 | 0.0032 | 0.0040 | 0.0051 | 0.0071 | 0.0092 | 82% |
| Tl–F | 2.208 | 1 | 0.0030 | 0.0031 | 0.0038 | 0.0049 | 0.0068 | 0.0087 | 84% |
| Tl–F | 2.227 | 1 | 0.0032 | 0.0034 | 0.0042 | 0.0055 | 0.0076 | 0.0099 | 85% |
| Tl–F | 2.258 | 1 | 0.0035 | 0.0040 | 0.0054 | 0.0072 | 0.0102 | 0.0133 | 81% |
| Tl–F | 2.317 | 1 | 0.0039 | 0.0048 | 0.0070 | 0.0096 | 0.0138 | 0.0181 | 70% |
| Tl–F | 2.346 | 1 | 0.0036 | 0.0043 | 0.0060 | 0.0081 | 0.0116 | 0.0151 | 79% |
| Tl–F | 2.367 | 1 | 0.0046 | 0.0054 | 0.0080 | 0.0110 | 0.0159 | 0.0209 | 69% |
| Tl–F | 2.456 | 1 | 0.0050 | 0.0067 | 0.0106 | 0.0150 | 0.0219 | 0.0289 | 55% |
| Tl–F | 2.503 | 1 | 0.0058 | 0.0083 | 0.0136 | 0.0194 | 0.0285 | 0.0377 | 52% |
| Tl–F | 2.523 | 1 | 0.0057 | 0.0077 | 0.0123 | 0.0175 | 0.0256 | 0.0338 | 68% |
| Tl–F | 2.570 | 1 | 0.0066 | 0.0097 | 0.0163 | 0.0235 | 0.0346 | 0.0458 | 59% |
| Tl–F | 2.704 | 1 | 0.0067 | 0.0117 | 0.0204 | 0.0296 | 0.0438 | 0.0582 | 54% |
| Au–Au | 2.662 | 1 | 0.0012 | 0.0017 | 0.0029 | 0.0042 | 0.0062 | 0.0083 | 83% |
| Au–Au | 2.696 | 1 | 0.0013 | 0.0021 | 0.0036 | 0.0052 | 0.0076 | 0.0101 | 81% |
| Au–Au | 2.705 | 1 | 0.0013 | 0.0021 | 0.0036 | 0.0052 | 0.0076 | 0.0101 | 73% |
| Au–Au | 2.724 | 1 | 0.0014 | 0.0023 | 0.0040 | 0.0059 | 0.0087 | 0.0115 | 74% |
| Au–Au | 2.745 | 1 | 0.0014 | 0.0023 | 0.0040 | 0.0058 | 0.0086 | 0.0115 | 70% |
| Au–Au | 2.780 | 1 | 0.0016 | 0.0030 | 0.0054 | 0.0080 | 0.0119 | 0.0158 | 72% |
| Au–Au | 2.788 | 1 | 0.0016 | 0.0029 | 0.0052 | 0.0077 | 0.0114 | 0.0151 | 69% |
| Au–Au | 2.792 | 1 | 0.0016 | 0.0028 | 0.0051 | 0.0074 | 0.0110 | 0.0147 | 67% |
| Au–Au | 2.800 | 1 | 0.0017 | 0.0032 | 0.0058 | 0.0085 | 0.0126 | 0.0167 | 70% |
| Au–Au | 2.802 | 1 | 0.0017 | 0.0033 | 0.0060 | 0.0089 | 0.0132 | 0.0176 | 65% |
| Au–Au | 2.895 | 1 | 0.0022 | 0.0048 | 0.0091 | 0.0134 | 0.0200 | 0.0267 | 53% |
| Au–Au | 2.898 | 1 | 0.0022 | 0.0050 | 0.0094 | 0.0140 | 0.0209 | 0.0278 | 57% |
| Au–Au | 2.901 | 1 | 0.0021 | 0.0048 | 0.0089 | 0.0132 | 0.0198 | 0.0263 | 50% |
| Au–Au | 2.922 | 1 | 0.0022 | 0.0048 | 0.0090 | 0.0133 | 0.0199 | 0.0265 | 64% |
| Au–Au | 3.045 | 1 | 0.0028 | 0.0076 | 0.0146 | 0.0217 | 0.0324 | 0.0432 | 40% |
| Au–Au | 3.076 | 1 | 0.0027 | 0.0070 | 0.0134 | 0.0200 | 0.0299 | 0.0398 | 39% |
| Au–Au | 3.273 | 1 | 0.0045 | 0.0148 | 0.0291 | 0.0435 | 0.0651 | 0.0867 | 5% |
| Hg–Au | 2.651 | 1 | 0.0012 | 0.0017 | 0.0028 | 0.0040 | 0.0059 | 0.0078 | 81% |
| Hg–Au | 2.656 | 1 | 0.0013 | 0.0018 | 0.0031 | 0.0045 | 0.0067 | 0.0089 | 85% |
| Hg–Au | 2.693 | 1 | 0.0013 | 0.0020 | 0.0035 | 0.0051 | 0.0075 | 0.0100 | 85% |
| Hg–Au | 2.695 | 1 | 0.0013 | 0.0021 | 0.0036 | 0.0053 | 0.0078 | 0.0104 | 80% |
| Hg–Au | 2.711 | 1 | 0.0014 | 0.0023 | 0.0039 | 0.0058 | 0.0085 | 0.0113 | 75% |
| Hg–Au | 2.735 | 1 | 0.0015 | 0.0026 | 0.0046 | 0.0068 | 0.0100 | 0.0133 | 73% |
| Hg–Au | 2.750 | 1 | 0.0015 | 0.0026 | 0.0046 | 0.0068 | 0.0100 | 0.0133 | 78% |
| Hg–Au | 2.762 | 1 | 0.0016 | 0.0030 | 0.0054 | 0.0079 | 0.0117 | 0.0156 | 71% |
| Hg–Au | 2.792 | 1 | 0.0019 | 0.0039 | 0.0073 | 0.0107 | 0.0160 | 0.0213 | 66% |
| Hg–Au | 2.804 | 1 | 0.0018 | 0.0036 | 0.0067 | 0.0099 | 0.0148 | 0.0196 | 69% |
| Hg–Au | 2.806 | 1 | 0.0018 | 0.0034 | 0.0063 | 0.0092 | 0.0137 | 0.0182 | 61% |
| Hg–Au | 2.829 | 1 | 0.0020 | 0.0044 | 0.0083 | 0.0123 | 0.0183 | 0.0243 | 64% |
| Hg–Au | 2.839 | 1 | 0.0021 | 0.0047 | 0.0088 | 0.0130 | 0.0195 | 0.0259 | 60% |
| Hg–Au | 2.953 | 1 | 0.0024 | 0.0057 | 0.0108 | 0.0161 | 0.0240 | 0.0319 | 50% |
| Hg–Au | 2.968 | 1 | 0.0026 | 0.0068 | 0.0130 | 0.0193 | 0.0288 | 0.0384 | 46% |
| Hg–Au | 2.969 | 1 | 0.0025 | 0.0062 | 0.0119 | 0.0176 | 0.0263 | 0.0350 | 47% |
| Hg–Au | 3.051 | 1 | 0.0033 | 0.0090 | 0.0174 | 0.0260 | 0.0388 | 0.0517 | 41% |
| Hg–Au | 3.176 | 1 | 0.0049 | 0.0175 | 0.0345 | 0.0516 | 0.0772 | 0.1029 | −9% |
| Tl–Au | 2.641 | 1 | 0.0012 | 0.0017 | 0.0030 | 0.0043 | 0.0063 | 0.0083 | 83% |
| Tl–Au | 2.651 | 1 | 0.0012 | 0.0017 | 0.0029 | 0.0041 | 0.0061 | 0.0081 | 81% |
| Tl–Au | 2.664 | 1 | 0.0012 | 0.0018 | 0.0031 | 0.0044 | 0.0065 | 0.0086 | 80% |
| Tl–Au | 2.890 | 1 | 0.0022 | 0.0050 | 0.0095 | 0.0141 | 0.0211 | 0.0280 | 49% |
| Tl–Au | 2.931 | 1 | 0.0024 | 0.0060 | 0.0115 | 0.0171 | 0.0255 | 0.0339 | 49% |
| Tl–Au | 2.934 | 1 | 0.0029 | 0.0081 | 0.0157 | 0.0233 | 0.0349 | 0.0465 | 30% |
| Tl–Au | 3.083 | 1 | 0.0027 | 0.0071 | 0.0136 | 0.0203 | 0.0303 | 0.0404 | 36% |

Where a shell is narrow, a measurement sees its thermal σ² and the static variance of its lengths added together. By kind, and split at any gap of over 0.2 Å, these are:

| Pair | Contacts in the primitive cell | Mean length (Å) | Static variance (Å²) | Thermal σ² at 20 K (Å²) | At 300 K | Range of lengths (Å) | Range of σ² at 300 K |
| --- | --- | --- | --- | --- | --- | --- | --- |
| K–F from 2.48 Å | 38 | 2.695 | 0.0222 | 0.0081 | 0.0300 | 2.481 to 3.065 | 0.0101 to 0.0858 |
| K–F from 3.27 Å | 1 | 3.272 | 0.0000 | 0.0157 | 0.1146 | 3.272 to 3.272 | 0.1146 to 0.1146 |
| Rb–F from 2.66 Å | 43 | 2.857 | 0.0178 | 0.0075 | 0.0317 | 2.661 to 3.275 | 0.0118 to 0.1828 |
| Rb–F from 3.53 Å | 2 | 3.532 | 0.0000 | 0.0158 | 0.1165 | 3.530 to 3.535 | 0.0984 to 0.1345 |
| Au–F from 2.26 Å | 1 | 2.262 | 0.0000 | 0.0038 | 0.0088 | 2.262 to 2.262 | 0.0088 to 0.0088 |
| Au–F from 2.50 Å | 1 | 2.495 | 0.0000 | 0.0066 | 0.0274 | 2.495 to 2.495 | 0.0274 to 0.0274 |
| Hg–F | 22 | 2.327 | 0.0298 | 0.0046 | 0.0159 | 2.111 to 2.777 | 0.0037 to 0.0767 |
| Tl–F | 27 | 2.258 | 0.0248 | 0.0035 | 0.0081 | 2.116 to 2.704 | 0.0034 to 0.0296 |
| Au–Au | 17 | 2.853 | 0.0238 | 0.0020 | 0.0121 | 2.662 to 3.273 | 0.0042 to 0.0435 |
| Hg–Au | 18 | 2.824 | 0.0199 | 0.0020 | 0.0129 | 2.651 to 3.176 | 0.0040 to 0.0516 |
| Tl–Au from 2.64 Å | 3 | 2.652 | 0.0001 | 0.0012 | 0.0043 | 2.641 to 2.664 | 0.0041 to 0.0044 |
| Tl–Au from 2.89 Å | 4 | 2.959 | 0.0054 | 0.0025 | 0.0187 | 2.890 to 3.083 | 0.0141 to 0.0233 |

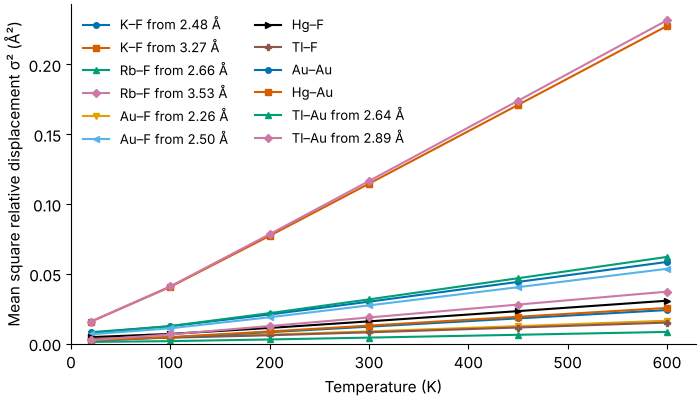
The mean σ² of each kind of near contact in S36. A stiff bond has a small value that rises slowly.

#### Pair distribution

Every pair within 13.5 Å adds a Gaussian of variance σ² at its distance. With ρᵢⱼ(r) the pairs of two elements per Å and per atom, each counted from both of its atoms, ρ the atoms per Å³ and w an element's weight, G(r) = Σ wᵢ·wⱼ·ρᵢⱼ(r)/(⟨w⟩²·r) − 4πr·ρ. Here ρ = 1/19.171. For X-rays w is taken as the atomic number, and for neutrons it is the natural element's scattering length in pymatgen's table. At 300 K, in 1/Å²:

| r (Å) | X-rays | neutrons |
| --- | --- | --- |
| 1.20 | −0.79 | −0.79 |
| 1.30 | −0.85 | −0.85 |
| 1.40 | −0.92 | −0.92 |
| 1.50 | −0.98 | −0.98 |
| 1.60 | −1.05 | −1.05 |
| 1.70 | −1.11 | −1.11 |
| 1.80 | −1.18 | −1.18 |
| 1.90 | −1.24 | −1.24 |
| 2.00 | −1.22 | −1.12 |
| 2.10 | −0.42 | 0.52 |
| 2.20 | −0.08 | 1.35 |
| 2.30 | −0.78 | 0.07 |
| 2.40 | −1.08 | −0.44 |
| 2.50 | −0.92 | −0.39 |
| 2.60 | 1.98 | 0.80 |
| 2.70 | 5.65 | 2.29 |
| 2.80 | 4.40 | 1.96 |
| 2.90 | 2.33 | 1.18 |
| 3.00 | 0.84 | 0.43 |
| 3.10 | −0.14 | −0.20 |
| 3.20 | −0.63 | −0.56 |
| 3.30 | −0.60 | −0.59 |
| 3.40 | −0.28 | −0.45 |
| 3.50 | 0.00 | −0.32 |
| 3.60 | 0.12 | −0.28 |
| 3.70 | 0.21 | −0.25 |
| 3.80 | 0.35 | −0.16 |
| 3.90 | 0.54 | −0.04 |
| 4.00 | 0.63 | 0.06 |
| 4.10 | 0.49 | 0.06 |
| 4.20 | 0.18 | −0.01 |
| 4.30 | −0.17 | −0.15 |
| 4.40 | −0.37 | −0.29 |
| 4.50 | −0.23 | −0.23 |
| 4.60 | 0.27 | 0.02 |
| 4.70 | 0.84 | 0.35 |
| 4.80 | 1.14 | 0.55 |
| 4.90 | 1.17 | 0.59 |
| 5.00 | 1.12 | 0.54 |
| 5.10 | 0.94 | 0.40 |
| 5.20 | 0.71 | 0.20 |
| 5.30 | 0.48 | 0.02 |
| 5.40 | 0.08 | −0.14 |
| 5.50 | −0.29 | −0.24 |
| 5.60 | −0.53 | −0.30 |
| 5.70 | −0.69 | −0.34 |
| 5.80 | −0.74 | −0.37 |
| 5.90 | −0.79 | −0.38 |
| 6.00 | −0.85 | −0.36 |
| 6.10 | −0.81 | −0.27 |
| 6.20 | −0.65 | −0.15 |
| 6.30 | −0.45 | −0.02 |
| 6.40 | −0.24 | 0.12 |
| 6.50 | 0.00 | 0.25 |
| 6.60 | 0.14 | 0.30 |
| 6.70 | 0.13 | 0.27 |
| 6.80 | 0.20 | 0.26 |
| 6.90 | 0.58 | 0.39 |
| 7.00 | 1.10 | 0.54 |
| 7.10 | 1.30 | 0.55 |
| 7.20 | 1.08 | 0.38 |
| 7.30 | 0.64 | 0.14 |
| 7.40 | 0.19 | −0.06 |
| 7.50 | −0.09 | −0.14 |
| 7.60 | −0.16 | −0.12 |
| 7.70 | −0.13 | −0.07 |
| 7.80 | −0.06 | −0.04 |
| 7.90 | 0.09 | 0.00 |
| 8.00 | 0.20 | 0.03 |

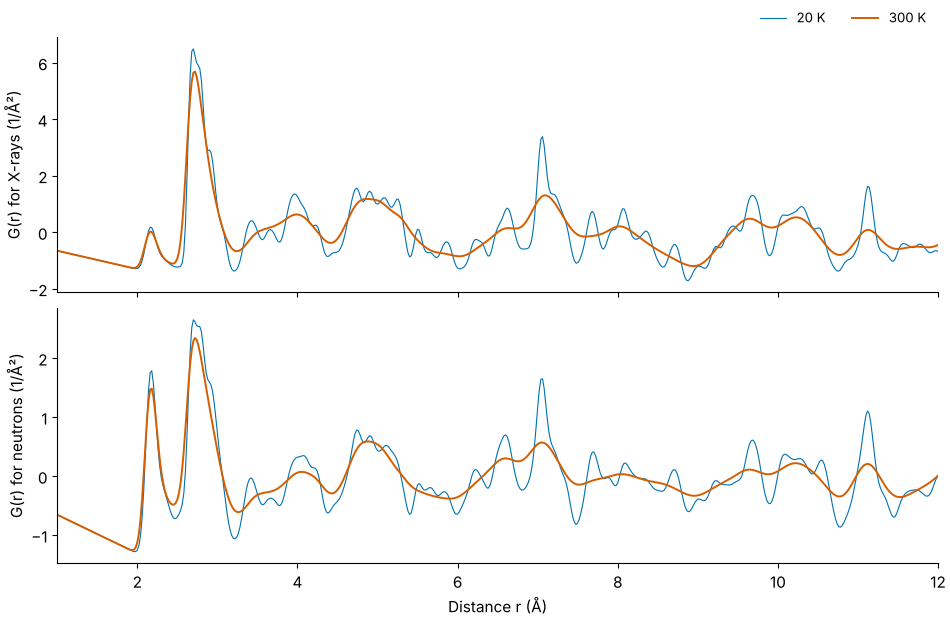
The reduced pair distribution function of S36 at 20 and 300 K, weighted for X-rays and for neutrons. The peaks' widths come from harmonic vibration alone, with no instrument's blur.

#### Kinetic energies and isotopes

An atom's kinetic energy K is half of its share of every mode's energy, and its mean force constant is its mass times its mean square angular frequency. K exceeds the classical 3kT/2 by an amount that, when hot, goes as the force constant over the mass, so among one element's sites the stiffest draws the heavy isotopes most. Modes too soft to count elsewhere are given their classical energy here. For a nominal isotope one unit heavier than the element's mean mass m, whether or not it has one, ln β = (K/kT − 3/2)/(m + 1), to first order in the mass. For the first site below at 300 K that is (42.601/25.852 − 1.5)/(19.00 + 1) = 7.40×10⁻³. Between two phases at equilibrium the difference of their 1000 ln β is the vibrational part of the fractionation, per thousand. In the heaviest elements the nucleus's size matters more.

| Element | Atoms | Nearest neighbour (Å) | K at 20 K (meV) | K at 300 K | K at 600 K | Force constant (N/m) | 1000 ln β at 300 K | At 600 K |
| --- | --- | --- | --- | --- | --- | --- | --- | --- |
| F | 1 | 2.206 | 19.596 | 42.601 | 79.515 | 59 | 7.40 | 1.89 |
| F | 1 | 2.163 | 20.982 | 43.070 | 79.757 | 67 | 8.30 | 2.13 |
| F | 1 | 2.132 | 23.661 | 44.391 | 80.469 | 89 | 10.86 | 2.82 |
| F | 1 | 2.155 | 21.883 | 43.707 | 80.103 | 78 | 9.53 | 2.46 |
| F | 1 | 2.185 | 20.391 | 43.105 | 79.783 | 68 | 8.37 | 2.15 |
| F | 1 | 2.158 | 21.227 | 43.193 | 79.824 | 69 | 8.54 | 2.19 |
| F | 1 | 2.192 | 21.530 | 43.583 | 80.035 | 76 | 9.29 | 2.40 |
| F | 1 | 2.207 | 25.215 | 44.718 | 80.617 | 93 | 11.49 | 2.96 |
| F | 1 | 2.158 | 21.464 | 43.471 | 79.978 | 74 | 9.08 | 2.34 |
| F | 1 | 2.367 | 19.303 | 42.109 | 79.247 | 51 | 6.44 | 1.64 |
| F | 1 | 2.236 | 18.905 | 42.280 | 79.343 | 54 | 6.77 | 1.73 |
| F | 1 | 2.119 | 22.099 | 44.016 | 80.278 | 83 | 10.13 | 2.63 |
| F | 1 | 2.262 | 19.951 | 42.693 | 79.558 | 61 | 7.57 | 1.94 |
| F | 1 | 2.179 | 23.001 | 43.907 | 80.196 | 80 | 9.92 | 2.55 |
| F | 1 | 2.116 | 21.536 | 43.853 | 80.192 | 80 | 9.82 | 2.55 |
| F | 1 | 2.197 | 22.723 | 43.693 | 80.085 | 77 | 9.51 | 2.45 |
| F | 1 | 2.139 | 20.184 | 43.100 | 79.786 | 68 | 8.36 | 2.16 |
| F | 1 | 2.302 | 18.673 | 42.125 | 79.261 | 52 | 6.47 | 1.65 |
| F | 1 | 2.173 | 20.306 | 42.896 | 79.670 | 64 | 7.97 | 2.04 |
| F | 1 | 2.169 | 18.546 | 42.522 | 79.483 | 59 | 7.24 | 1.86 |
| F | 1 | 2.189 | 20.391 | 42.962 | 79.707 | 65 | 8.09 | 2.08 |
| F | 1 | 2.147 | 19.980 | 43.192 | 79.839 | 70 | 8.54 | 2.21 |
| F | 1 | 2.326 | 19.443 | 42.195 | 79.292 | 53 | 6.61 | 1.68 |
| F | 1 | 2.227 | 19.816 | 42.630 | 79.529 | 60 | 7.45 | 1.91 |
| F | 1 | 2.258 | 22.717 | 43.549 | 79.998 | 74 | 9.23 | 2.36 |
| F | 1 | 2.165 | 21.925 | 43.613 | 80.052 | 76 | 9.35 | 2.41 |
| F | 1 | 2.170 | 21.838 | 43.509 | 79.993 | 74 | 9.15 | 2.36 |
| F | 1 | 2.131 | 22.271 | 43.979 | 80.255 | 82 | 10.06 | 2.61 |
| F | 1 | 2.164 | 20.600 | 43.282 | 79.883 | 71 | 8.71 | 2.25 |
| F | 1 | 2.228 | 19.083 | 42.434 | 79.426 | 57 | 7.07 | 1.81 |
| F | 1 | 2.159 | 22.699 | 43.971 | 80.243 | 82 | 10.04 | 2.60 |
| F | 1 | 2.111 | 24.751 | 44.705 | 80.622 | 93 | 11.46 | 2.96 |
| K | 1 | 2.647 | 10.307 | 39.824 | 78.083 | 33 | 1.01 | 0.25 |
| K | 1 | 2.481 | 12.925 | 40.511 | 78.433 | 55 | 1.67 | 0.42 |
| K | 1 | 2.566 | 11.843 | 40.198 | 78.273 | 45 | 1.37 | 0.35 |
| K | 1 | 2.497 | 13.047 | 40.459 | 78.406 | 53 | 1.62 | 0.41 |
| K | 1 | 2.520 | 11.721 | 40.240 | 78.296 | 46 | 1.41 | 0.36 |
| K | 1 | 2.550 | 12.971 | 40.468 | 78.410 | 53 | 1.63 | 0.41 |
| Rb | 1 | 2.678 | 8.329 | 39.473 | 77.906 | 47 | 0.31 | 0.08 |
| Rb | 1 | 2.744 | 7.470 | 39.345 | 77.841 | 39 | 0.25 | 0.06 |
| Rb | 1 | 2.735 | 8.563 | 39.495 | 77.916 | 49 | 0.32 | 0.08 |
| Rb | 1 | 2.694 | 7.721 | 39.371 | 77.854 | 40 | 0.27 | 0.07 |
| Rb | 1 | 2.661 | 8.695 | 39.555 | 77.947 | 53 | 0.35 | 0.09 |
| Rb | 1 | 2.719 | 7.963 | 39.407 | 77.872 | 43 | 0.28 | 0.07 |
| Au | 1 | 2.262 | 8.435 | 39.563 | 77.952 | 124 | 0.15 | 0.04 |
| Au | 1 | 2.641 | 9.311 | 39.720 | 78.030 | 148 | 0.18 | 0.05 |
| Au | 1 | 2.724 | 8.561 | 39.521 | 77.929 | 117 | 0.15 | 0.04 |
| Au | 1 | 2.705 | 9.048 | 39.606 | 77.972 | 130 | 0.16 | 0.04 |
| Au | 1 | 2.662 | 8.618 | 39.546 | 77.942 | 121 | 0.15 | 0.04 |
| Au | 1 | 2.651 | 9.132 | 39.671 | 78.005 | 141 | 0.17 | 0.04 |
| Au | 1 | 2.651 | 8.260 | 39.511 | 77.925 | 115 | 0.14 | 0.04 |
| Hg | 1 | 2.179 | 8.530 | 39.744 | 78.047 | 157 | 0.19 | 0.05 |
| Hg | 1 | 2.207 | 8.423 | 39.712 | 78.030 | 151 | 0.18 | 0.05 |
| Hg | 1 | 2.173 | 8.187 | 39.640 | 77.994 | 140 | 0.17 | 0.04 |
| Hg | 1 | 2.192 | 8.128 | 39.677 | 78.014 | 146 | 0.17 | 0.04 |
| Hg | 1 | 2.170 | 8.401 | 39.689 | 78.019 | 148 | 0.17 | 0.04 |
| Hg | 1 | 2.163 | 7.732 | 39.556 | 77.951 | 126 | 0.15 | 0.04 |
| Hg | 1 | 2.111 | 7.636 | 39.593 | 77.972 | 133 | 0.16 | 0.04 |
| Tl | 1 | 2.119 | 11.021 | 40.679 | 78.538 | 322 | 0.36 | 0.09 |
| Tl | 1 | 2.116 | 11.186 | 40.714 | 78.556 | 328 | 0.36 | 0.09 |
| Tl | 1 | 2.158 | 8.584 | 39.835 | 78.096 | 176 | 0.20 | 0.05 |
| Tl | 1 | 2.158 | 9.005 | 39.890 | 78.124 | 185 | 0.21 | 0.05 |
| Tl | 1 | 2.346 | 5.875 | 39.167 | 77.752 | 64 | 0.07 | 0.02 |
| Tl | 1 | 2.139 | 9.041 | 39.889 | 78.123 | 185 | 0.21 | 0.05 |

### Limits

As a test, six supercells were drawn from the harmonic phonons' own distribution of displacements, with zero-point motion. This is the rms force that the harmonic constants miss in them, as a share of the whole, at the first of 100, 300 and 600 K where it passes 40%. The test's supercell is smaller than the phonons', and has harmonic constants of its own. A large share need not shift an element's mean frequency much.

| T (K) | All atoms of S36 | F | K | Rb | Au | Hg | Tl |
| --- | --- | --- | --- | --- | --- | --- | --- |
| 300 | 42% | 42% | 45% | 48% | 37% | 47% | 38% |

The motion is harmonic, so the peaks are symmetric. These values have no error bar of their own. For these phonons DFT's structure of S36 was relaxed afresh in the learned potential, which changed it by 1.5% in volume and up to 1.04 Å in an atom's place. The phonons are those of the result, which can differ from the search's structure too. In S36 42% of the rms force at 300 K isn't harmonic, so its values at that temperature and above are rough. No separate long-range electric term is added to the phonons, so the splitting of longitudinal from transverse optical modes is missing at Γ and rough near it. The K–F shell has no clear end, as the next distance after 3.272 Å is 3.563 Å. The Hg–F shell has no clear end, as the next distance after 2.777 Å is 2.965 Å. The Hg–Au shell has no clear end, as the next distance after 3.176 Å is 3.349 Å. Neutrons are strongly absorbed by natural Hg, and that absorption is left out.

## Optical properties of K6Rb6Tl6Hg7Au7F32 in polymorph S36

It is one ordered structure, in space group P1.

#### Set-up

The cell has 64 atoms, and these vectors in Å, which fix the axes x, y and z and all fractional coordinates: a₁ = (6.9399, -0.0023, -0.0083); a₂ = (1.2889, 11.0257, -0.0120); a₃ = (2.7925, 4.0630, 15.7898). The ground state is that of r²SCAN+rVV10 in VASP, at 600 eV on a 5×3×2 mesh, with 695 valence electrons.

```
       N       E                     dE             d eps       ncg     rms          rms(c)
DAV:   1    -0.136270544636E+04   -0.13627E+04   -0.13764E+01 21136   0.225E+01    0.114E+01
DAV:   2    -0.136246838549E+04    0.23706E+00   -0.33340E+00 21000   0.128E+01    0.117E+01
DAV:   3    -0.136248259311E+04   -0.14208E-01   -0.56490E-01 24472   0.318E+00    0.841E+00
DAV:   4    -0.136240566361E+04    0.76929E-01   -0.16507E-01 24528   0.373E+00    0.217E+00
DAV:   5    -0.136239665074E+04    0.90129E-02   -0.11722E-01 24432   0.154E+00    0.347E+00
DAV:   6    -0.136239672655E+04   -0.75812E-04   -0.43203E-02 22400   0.131E+00    0.210E+00
DAV:   7    -0.136239173572E+04    0.49908E-02   -0.13988E-02 25296   0.947E-01    0.733E-01
DAV:   8    -0.136238958606E+04    0.21497E-02   -0.10468E-02 25456   0.634E-01    0.405E-01
DAV:   9    -0.136238958101E+04    0.50493E-05   -0.48838E-03 25624   0.272E-01    0.303E-01
DAV:  10    -0.136238955394E+04    0.27072E-04   -0.87478E-04 24760   0.123E-01    0.237E-01
DAV:  11    -0.136238943695E+04    0.11699E-03   -0.18198E-04 15680   0.109E-01    0.115E-01
DAV:  12    -0.136238941331E+04    0.23642E-04   -0.54989E-04 22608   0.117E-01    0.212E-01
DAV:  13    -0.136238943480E+04   -0.21492E-04   -0.25141E-04 18920   0.602E-02    0.202E-01
DAV:  14    -0.136238943560E+04   -0.79875E-06   -0.15713E-05  8552   0.250E-02
   1 F= -.13623894E+04 E0= -.13623785E+04  d E =-.218114E-01
```

Its density was then held while many empty bands were found on other meshes. ε₂ is the sum of the squared dipoles of all the vertical transitions at each energy, broadened by Gaussians of 0.2 eV, and ε₁ follows from it by the Kramers–Kronig relation. This treats electrons and holes as independent, so it has no excitons, no local fields and no transitions that need a phonon. These are the optical run's main settings.

```
ENCUT = 600
NBANDS = 682
ISMEAR = 0
SIGMA = 0.2
METAGGA = R2SCAN
LUSE_VDW = True
BPARAM = 11.95
CPARAM = 0.0093
ICHARG = 11
LOPTICS = True
OMEGAMAX = 120
NEDOS = 12001
CSHIFT = 0.01
```

#### Convergence

Bands cross the Fermi level, so there is no gap, and the free electrons screen light with a plasma energy ωp, which their velocities at the Fermi level set. The run has no spin. Magnetic order or a larger cell, which it doesn't allow, could open a gap. A run is complete up to its top band's lowest level, measured from the Fermi level, and VASP rounds the number of bands up to suit its processors.

On the 2×2×2 mesh VASP gives this tensor of ωp², in eV²:

```
 plasma frequency squared (from intraband transitions)
       0.000      -0.000       0.000
      -0.000       0.000       0.000
       0.000       0.000       0.000
```

On the 3×2×2 mesh VASP gives this tensor of ωp², in eV²:

```
 plasma frequency squared (from intraband transitions)
       0.297       0.003      -0.000
       0.003       0.021       0.000
      -0.000       0.000       0.000
```

On the 4×2×2 mesh VASP gives this tensor of ωp², in eV²:

```
 plasma frequency squared (from intraband transitions)
       0.544      -0.001      -0.001
      -0.001       0.058      -0.000
      -0.001      -0.000       0.000
```

| Mesh | Distinct points | Bands | Complete to (eV) | ωp² along x (eV²) | Along y | Along z |
| --- | --- | --- | --- | --- | --- | --- |
| 2×2×2 | 8 | 688 | 24.34 | 0.00 | 0.00 | 0.00 |
| 3×2×2 | 8 | 688 | 24.36 | 0.30 | 0.02 | 0.00 |
| 4×2×2 | 12 | 688 | 24.37 | 0.54 | 0.06 | 0.00 |

A metal's sums are rough, so the meshes are averaged. Symmetry cancels the velocity at every point of the 2×2×2 mesh, so its ωp² is left out of the mean, and it takes the others'. The free electrons add −ωp² / (ω (ω + iγ)) to the tensor, with an assumed damping γ of 0.1 eV. VASP's mean ωp² is 0.153 eV², whose root is 0.39 eV. That is rough, and its filling is smeared by 0.2 eV. The calculation of the carriers, which interpolates the bands to a far denser mesh, gave principal plasma energies of 0.013, 0.197 and 0.922 eV. Those are used from here on, along their own axes: 0.013 eV along (0.00, 0.00, 1.00), 0.197 eV along (0.01, 1.00, 0.00) and 0.922 eV along (1.00, -0.01, 0.00).

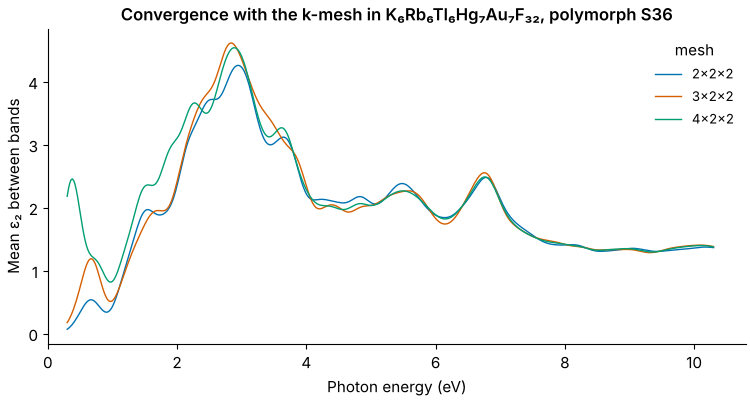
The mean ε₂ of transitions between bands on each k-mesh, as calculated, with no shift and no further smoothing.

#### The spectrum

 These are rows of VASP's imaginary part, every 0.1 eV and then every 0.5, on the 4×2×2 mesh, which has only the transitions between bands.

```
  frequency dependent IMAGINARY DIELECTRIC FUNCTION (independent particle, no local field effects) density-density
     E(ev)      X         Y         Z
    0.100000    1.358275    0.027871    0.005420
    0.200000    3.736043    0.078503    0.015100
    0.300000    6.368454    0.147395    0.029676
    0.400000    7.037660    0.212369    0.050539
    0.500000    5.387218    0.293135    0.089119
    0.600000    3.585844    0.436049    0.146136
    0.700000    2.855155    0.595522    0.181596
    0.800000    2.464242    0.644695    0.164685
    0.900000    1.960944    0.553923    0.139528
    1.000000    1.869259    0.447691    0.169033
    1.100000    2.406141    0.476475    0.243230
    1.200000    3.095776    0.717248    0.307993
    1.300000    3.673934    1.154098    0.368244
    1.400000    4.224346    1.641622    0.466688
    1.500000    4.448677    1.996324    0.573681
    1.600000    4.247182    2.177957    0.634886
    1.700000    4.367480    2.220875    0.690628
    1.800000    5.153033    2.135343    0.816181
    1.900000    5.813095    2.056186    1.011903
    2.000000    5.726001    2.317894    1.264975
    2.100000    5.321511    3.055488    1.580798
    2.200000    5.105940    3.765191    1.902207
    2.300000    4.911412    3.852987    2.193379
    2.400000    4.526280    3.541271    2.517708
    2.500000    4.167439    3.543171    2.889416
    2.600000    3.998793    4.188502    3.233607
    2.700000    3.769168    5.240187    3.547766
    2.800000    3.328262    6.157719    3.897364
    2.900000    2.896182    6.506982    4.211615
    3.000000    2.629540    6.207580    4.365706
    3.100000    2.459790    5.396757    4.368518
    3.200000    2.308348    4.404840    4.250881
    3.300000    2.171694    3.648434    4.074029
    3.400000    2.082489    3.264690    4.042369
    3.500000    2.070899    3.140558    4.299038
    3.600000    2.101446    3.102489    4.595028
    3.700000    2.092208    2.995943    4.453156
    3.800000    2.032247    2.780707    3.817324
    3.900000    1.962310    2.520034    3.130422
    4.000000    1.878990    2.277955    2.697271
    4.100000    1.792449    2.091562    2.480717
    4.200000    1.761215    1.981674    2.392746
    4.300000    1.800146    1.906750    2.383002
    4.400000    1.843774    1.806710    2.394495
    4.500000    1.830871    1.704894    2.408882
    4.600000    1.796860    1.672980    2.445986
    4.700000    1.810543    1.729154    2.501437
    4.800000    1.835585    1.809940    2.532780
    4.900000    1.789465    1.850472    2.525876
    5.000000    1.703522    1.872603    2.527628
    5.100000    1.675276    1.930135    2.570636
    5.200000    1.723101    2.024781    2.629791
    5.300000    1.802714    2.128644    2.660811
    5.400000    1.896227    2.210667    2.639925
    5.500000    2.003034    2.235182    2.561436
    5.600000    2.101481    2.198808    2.422815
    5.700000    2.156639    2.131299    2.245384
    5.800000    2.134278    2.053039    2.074259
    5.900000    2.029771    1.970869    1.945101
    6.000000    1.893594    1.895896    1.868438
    6.100000    1.801772    1.849563    1.832367
    6.200000    1.802204    1.853379    1.831030
    6.300000    1.874207    1.922466    1.883780
    6.400000    1.964883    2.059408    2.000368
    6.500000    2.089776    2.227252    2.157307
    6.600000    2.310119    2.337075    2.328377
    6.700000    2.577768    2.316387    2.483594
    6.800000    2.697203    2.179031    2.548150
    6.900000    2.535594    2.003646    2.452885
    7.000000    2.198628    1.868018    2.234937
    7.100000    1.887622    1.790270    2.008640
    7.200000    1.686474    1.733633    1.844533
    7.300000    1.569554    1.676045    1.736502
    7.400000    1.497304    1.628482    1.656228
    7.500000    1.443428    1.593740    1.589373
    7.600000    1.398152    1.557700    1.542119
    7.700000    1.367057    1.513961    1.524100
    7.800000    1.352964    1.468595    1.525603
    7.900000    1.349501    1.427190    1.524065
    8.000000    1.346451    1.398635    1.506358
    8.100000    1.336607    1.393126    1.478706
    8.200000    1.316662    1.396781    1.451612
    8.300000    1.290955    1.376943    1.426456
    8.400000    1.271198    1.327261    1.412204
    8.500000    1.259169    1.281787    1.425778
    8.600000    1.247627    1.273893    1.455058
    8.700000    1.241149    1.302041    1.462216
    8.800000    1.255010    1.339179    1.433862
    8.900000    1.290083    1.363792    1.389487
    9.000000    1.319629    1.372509    1.351274
    9.100000    1.313268    1.365280    1.331377
    9.200000    1.273725    1.343871    1.329908
    9.300000    1.236357    1.320354    1.338274
    9.400000    1.235498    1.311317    1.344071
    9.500000    1.279283    1.326024    1.333902
    9.600000    1.347799    1.355538    1.306358
    9.700000    1.413588    1.378704    1.278671
    9.800000    1.465235    1.383229    1.267678
    9.900000    1.504035    1.375853    1.271463
   10.000000    1.525696    1.373206    1.280379
   10.100000    1.521312    1.381494    1.290486
   10.200000    1.490752    1.390304    1.296673
   10.300000    1.442390    1.392190    1.292767
   10.500000    1.340513    1.389657    1.281756
   11.000000    1.317966    1.396538    1.360695
   11.500000    1.315862    1.341744    1.306537
   12.000000    1.245080    1.272012    1.222628
   12.500000    1.208466    1.232388    1.169878
   13.000000    1.174931    1.214794    1.165732
   13.500000    1.124419    1.174993    1.148170
   14.000000    1.190614    1.215687    1.217485
   14.500000    1.270988    1.252513    1.259456
   15.000000    1.218062    1.134136    1.204398
   15.500000    1.202639    1.147772    1.188087
   16.000000    1.137011    1.081282    1.129738
   16.500000    1.269839    1.171124    1.144293
   17.000000    1.335027    1.249114    1.203613
   17.500000    1.339652    1.210273    1.264600
   18.000000    1.378204    1.269405    1.218950
   18.500000    1.342591    1.339675    1.275605
   19.000000    1.348580    1.418149    1.378703
   19.500000    1.437841    1.501214    1.444065
   20.000000    1.455769    1.567616    1.491434
   20.500000    1.597341    1.671784    1.602993
   21.000000    1.630095    1.639865    1.651523
   21.500000    1.477268    1.495440    1.523423
   22.000000    1.390853    1.371866    1.444564
   22.500000    1.358159    1.327864    1.397701
   23.000000    1.419129    1.418173    1.397123
   23.500000    1.431918    1.415728    1.441841
   24.000000    1.218809    1.225567    1.280860
```

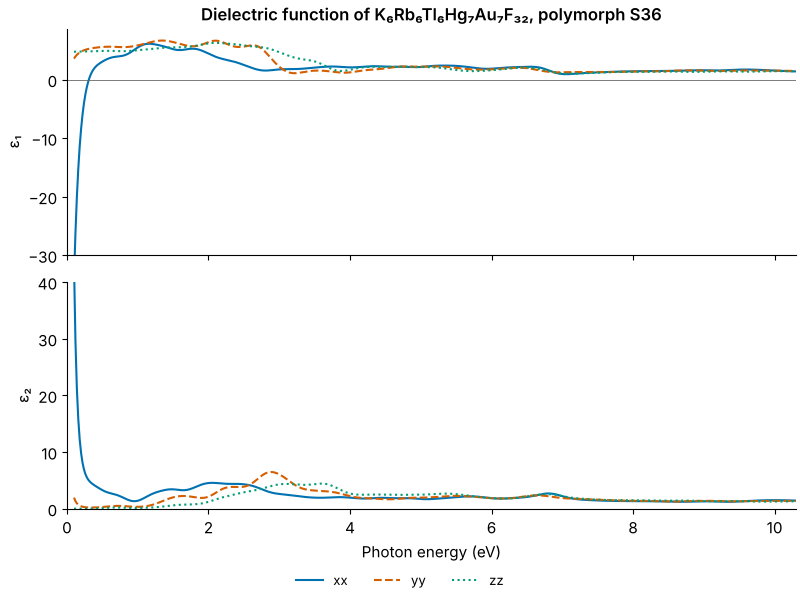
The real (top) and imaginary (bottom) diagonal parts of the dielectric tensor from independent transitions in r²SCAN+rVV10, with the free electrons' term. It is drawn from 0.1 eV, with the scales cut.

The table gives the tensor that results, in the axes above, each value as a mean over 0.02 eV. The complex index is n + ik = √ε, the absorption coefficient is α = 4πk/λ, and the reflectance face on is |(√ε − 1)/(√ε + 1)|². In the table n, k and α are those of the mean of the tensor's diagonal, and R is the mean over its three principal polarisations.

| Energy (eV) | ε₁ xx | ε₁ yy | ε₁ zz | ε₂ xx | ε₂ yy | ε₂ zz | n | k | α (1/µm) | R (%) |
| --- | --- | --- | --- | --- | --- | --- | --- | --- | --- | --- |
| 0.2 | -8.39 | 4.80 | 4.79 | 9.81 | 0.43 | 0.01 | 1.386 | 1.233 | 2.50 | 30.8 |
| 0.3 | -0.38 | 5.24 | 4.82 | 5.14 | 0.22 | 0.02 | 1.861 | 0.483 | 1.47 | 20.8 |
| 0.4 | 2.13 | 5.45 | 4.87 | 4.04 | 0.23 | 0.04 | 2.067 | 0.347 | 1.41 | 17.0 |
| 0.5 | 3.08 | 5.58 | 4.91 | 3.28 | 0.30 | 0.10 | 2.146 | 0.286 | 1.45 | 16.0 |
| 0.6 | 3.67 | 5.63 | 4.92 | 2.78 | 0.42 | 0.18 | 2.192 | 0.257 | 1.56 | 15.6 |
| 0.7 | 3.93 | 5.59 | 4.88 | 2.45 | 0.50 | 0.22 | 2.204 | 0.239 | 1.70 | 15.4 |
| 0.8 | 4.11 | 5.55 | 4.86 | 1.93 | 0.47 | 0.18 | 2.209 | 0.195 | 1.58 | 14.9 |
| 0.9 | 4.67 | 5.63 | 4.92 | 1.42 | 0.38 | 0.13 | 2.257 | 0.142 | 1.30 | 15.2 |
| 1.0 | 5.49 | 5.85 | 5.03 | 1.41 | 0.33 | 0.13 | 2.339 | 0.133 | 1.35 | 16.3 |
| 1.1 | 6.05 | 6.14 | 5.14 | 1.95 | 0.42 | 0.17 | 2.410 | 0.175 | 1.95 | 17.5 |
| 1.2 | 6.10 | 6.45 | 5.25 | 2.59 | 0.67 | 0.22 | 2.447 | 0.237 | 2.88 | 18.3 |
| 1.3 | 5.89 | 6.65 | 5.38 | 3.05 | 1.09 | 0.31 | 2.463 | 0.301 | 3.96 | 18.8 |
| 1.4 | 5.58 | 6.64 | 5.49 | 3.34 | 1.59 | 0.46 | 2.457 | 0.366 | 5.19 | 19.1 |
| 1.5 | 5.21 | 6.42 | 5.52 | 3.43 | 2.01 | 0.61 | 2.427 | 0.415 | 6.31 | 19.0 |
| 1.6 | 5.05 | 6.10 | 5.52 | 3.29 | 2.23 | 0.70 | 2.397 | 0.433 | 7.02 | 18.7 |
| 1.7 | 5.20 | 5.80 | 5.59 | 3.33 | 2.22 | 0.73 | 2.392 | 0.438 | 7.55 | 18.6 |
| 1.8 | 5.28 | 5.71 | 5.74 | 3.75 | 2.04 | 0.78 | 2.405 | 0.456 | 8.31 | 19.0 |
| 1.9 | 4.99 | 5.95 | 5.97 | 4.25 | 1.91 | 0.92 | 2.423 | 0.487 | 9.38 | 19.7 |
| 2.0 | 4.45 | 6.41 | 6.19 | 4.53 | 2.13 | 1.22 | 2.444 | 0.537 | 10.89 | 20.5 |
| 2.1 | 3.92 | 6.66 | 6.29 | 4.55 | 2.79 | 1.63 | 2.448 | 0.611 | 13.00 | 21.2 |
| 2.2 | 3.53 | 6.40 | 6.23 | 4.44 | 3.50 | 2.01 | 2.420 | 0.685 | 15.29 | 21.4 |
| 2.3 | 3.26 | 5.89 | 6.13 | 4.38 | 3.83 | 2.32 | 2.375 | 0.739 | 17.23 | 21.3 |
| 2.4 | 2.93 | 5.59 | 6.02 | 4.38 | 3.83 | 2.62 | 2.334 | 0.774 | 18.82 | 21.3 |
| 2.5 | 2.51 | 5.65 | 5.86 | 4.32 | 3.89 | 2.90 | 2.306 | 0.802 | 20.33 | 21.4 |
| 2.6 | 2.07 | 5.85 | 5.70 | 4.10 | 4.37 | 3.12 | 2.291 | 0.843 | 22.21 | 21.7 |
| 2.7 | 1.70 | 5.68 | 5.59 | 3.71 | 5.31 | 3.36 | 2.269 | 0.909 | 24.89 | 22.1 |
| 2.8 | 1.55 | 4.77 | 5.43 | 3.21 | 6.21 | 3.70 | 2.213 | 0.988 | 28.05 | 22.2 |
| 2.9 | 1.63 | 3.43 | 5.13 | 2.82 | 6.47 | 4.06 | 2.120 | 1.049 | 30.84 | 21.9 |
| 3.0 | 1.75 | 2.22 | 4.68 | 2.61 | 6.07 | 4.30 | 2.011 | 1.076 | 32.72 | 21.5 |
| 3.1 | 1.80 | 1.41 | 4.22 | 2.49 | 5.28 | 4.38 | 1.900 | 1.066 | 33.48 | 20.7 |
| 3.2 | 1.80 | 1.10 | 3.82 | 2.34 | 4.38 | 4.33 | 1.810 | 1.017 | 33.00 | 19.4 |
| 3.3 | 1.84 | 1.20 | 3.55 | 2.17 | 3.69 | 4.24 | 1.764 | 0.955 | 31.94 | 17.8 |
| 3.4 | 1.94 | 1.42 | 3.36 | 2.03 | 3.35 | 4.23 | 1.753 | 0.913 | 31.46 | 16.7 |
| 3.5 | 2.06 | 1.54 | 3.11 | 1.96 | 3.21 | 4.34 | 1.748 | 0.906 | 32.12 | 16.4 |
| 3.6 | 2.16 | 1.53 | 2.65 | 1.94 | 3.13 | 4.44 | 1.721 | 0.920 | 33.58 | 16.4 |
| 3.7 | 2.23 | 1.44 | 2.03 | 1.97 | 3.04 | 4.26 | 1.662 | 0.929 | 34.83 | 16.4 |
| 3.8 | 2.23 | 1.28 | 1.58 | 2.03 | 2.85 | 3.74 | 1.587 | 0.906 | 34.88 | 15.7 |
| 3.9 | 2.16 | 1.18 | 1.49 | 2.04 | 2.55 | 3.13 | 1.524 | 0.844 | 33.35 | 14.3 |
| 4.0 | 2.10 | 1.24 | 1.68 | 1.95 | 2.21 | 2.68 | 1.500 | 0.761 | 30.83 | 12.4 |
| 4.1 | 2.13 | 1.42 | 1.94 | 1.84 | 1.98 | 2.49 | 1.520 | 0.693 | 28.78 | 11.1 |
| 4.2 | 2.22 | 1.59 | 2.12 | 1.80 | 1.88 | 2.48 | 1.554 | 0.660 | 28.11 | 10.8 |
| 4.3 | 2.29 | 1.70 | 2.18 | 1.84 | 1.82 | 2.51 | 1.576 | 0.653 | 28.45 | 10.8 |
| 4.4 | 2.28 | 1.80 | 2.18 | 1.91 | 1.75 | 2.51 | 1.583 | 0.649 | 28.94 | 10.7 |
| 4.5 | 2.22 | 1.93 | 2.18 | 1.92 | 1.68 | 2.48 | 1.586 | 0.638 | 29.10 | 10.6 |
| 4.6 | 2.19 | 2.10 | 2.19 | 1.87 | 1.68 | 2.45 | 1.597 | 0.625 | 29.15 | 10.5 |
| 4.7 | 2.21 | 2.22 | 2.22 | 1.86 | 1.77 | 2.45 | 1.615 | 0.627 | 29.85 | 10.7 |
| 4.8 | 2.18 | 2.25 | 2.21 | 1.87 | 1.88 | 2.47 | 1.620 | 0.640 | 31.15 | 10.9 |
| 4.9 | 2.13 | 2.22 | 2.18 | 1.82 | 1.94 | 2.48 | 1.610 | 0.645 | 32.03 | 10.9 |
| 5.0 | 2.16 | 2.22 | 2.17 | 1.72 | 1.95 | 2.49 | 1.609 | 0.637 | 32.28 | 10.8 |
| 5.1 | 2.27 | 2.24 | 2.16 | 1.68 | 1.98 | 2.52 | 1.622 | 0.636 | 32.90 | 10.9 |
| 5.2 | 2.37 | 2.25 | 2.10 | 1.75 | 2.05 | 2.60 | 1.633 | 0.653 | 34.40 | 11.3 |
| 5.3 | 2.40 | 2.23 | 1.98 | 1.85 | 2.14 | 2.66 | 1.632 | 0.678 | 36.44 | 11.8 |
| 5.4 | 2.40 | 2.15 | 1.81 | 1.94 | 2.23 | 2.66 | 1.617 | 0.704 | 38.55 | 12.1 |
| 5.5 | 2.35 | 2.01 | 1.64 | 2.05 | 2.28 | 2.58 | 1.590 | 0.724 | 40.36 | 12.3 |
| 5.6 | 2.25 | 1.87 | 1.52 | 2.15 | 2.25 | 2.43 | 1.555 | 0.732 | 41.55 | 12.1 |
| 5.7 | 2.10 | 1.77 | 1.46 | 2.18 | 2.16 | 2.26 | 1.518 | 0.726 | 41.94 | 11.7 |
| 5.8 | 1.94 | 1.72 | 1.46 | 2.13 | 2.05 | 2.10 | 1.485 | 0.705 | 41.45 | 11.0 |
| 5.9 | 1.86 | 1.72 | 1.52 | 2.00 | 1.95 | 1.96 | 1.466 | 0.672 | 40.17 | 10.3 |
| 6.0 | 1.88 | 1.76 | 1.61 | 1.86 | 1.86 | 1.87 | 1.467 | 0.636 | 38.66 | 9.6 |
| 6.1 | 1.97 | 1.83 | 1.72 | 1.79 | 1.81 | 1.81 | 1.486 | 0.608 | 37.59 | 9.3 |
| 6.2 | 2.06 | 1.93 | 1.84 | 1.81 | 1.82 | 1.81 | 1.517 | 0.597 | 37.50 | 9.3 |
| 6.3 | 2.12 | 2.02 | 1.97 | 1.88 | 1.90 | 1.87 | 1.551 | 0.606 | 38.71 | 9.8 |
| 6.4 | 2.16 | 2.05 | 2.05 | 1.96 | 2.05 | 2.00 | 1.578 | 0.635 | 41.20 | 10.5 |
| 6.5 | 2.20 | 1.97 | 2.05 | 2.07 | 2.23 | 2.18 | 1.591 | 0.679 | 44.72 | 11.3 |
| 6.6 | 2.19 | 1.77 | 1.97 | 2.29 | 2.34 | 2.36 | 1.586 | 0.735 | 49.14 | 12.3 |
| 6.7 | 2.01 | 1.54 | 1.78 | 2.56 | 2.33 | 2.53 | 1.552 | 0.796 | 54.07 | 13.2 |
| 6.8 | 1.62 | 1.35 | 1.49 | 2.70 | 2.21 | 2.58 | 1.482 | 0.842 | 58.04 | 13.7 |
| 6.9 | 1.19 | 1.25 | 1.20 | 2.56 | 2.03 | 2.46 | 1.390 | 0.845 | 59.11 | 13.5 |
| 7.0 | 0.96 | 1.26 | 1.04 | 2.22 | 1.88 | 2.23 | 1.315 | 0.802 | 56.93 | 12.4 |
| 7.1 | 0.94 | 1.29 | 1.01 | 1.90 | 1.80 | 2.00 | 1.279 | 0.744 | 53.50 | 11.1 |
| 7.2 | 1.03 | 1.30 | 1.05 | 1.69 | 1.76 | 1.85 | 1.269 | 0.696 | 50.77 | 9.9 |
| 7.3 | 1.12 | 1.29 | 1.10 | 1.58 | 1.71 | 1.75 | 1.267 | 0.662 | 48.95 | 9.1 |
| 7.4 | 1.19 | 1.29 | 1.13 | 1.51 | 1.65 | 1.67 | 1.267 | 0.635 | 47.60 | 8.6 |
| 7.5 | 1.24 | 1.29 | 1.17 | 1.46 | 1.59 | 1.60 | 1.268 | 0.611 | 46.43 | 8.1 |
| 7.6 | 1.29 | 1.30 | 1.23 | 1.41 | 1.55 | 1.54 | 1.273 | 0.590 | 45.42 | 7.7 |
| 7.7 | 1.34 | 1.31 | 1.28 | 1.38 | 1.50 | 1.52 | 1.280 | 0.573 | 44.71 | 7.4 |
| 7.8 | 1.37 | 1.33 | 1.32 | 1.36 | 1.45 | 1.52 | 1.287 | 0.561 | 44.38 | 7.2 |
| 7.9 | 1.40 | 1.36 | 1.33 | 1.35 | 1.42 | 1.52 | 1.292 | 0.553 | 44.27 | 7.0 |
| 8.0 | 1.43 | 1.39 | 1.32 | 1.34 | 1.40 | 1.51 | 1.296 | 0.545 | 44.23 | 6.9 |
| 8.1 | 1.45 | 1.41 | 1.33 | 1.33 | 1.39 | 1.48 | 1.299 | 0.540 | 44.33 | 6.8 |
| 8.2 | 1.45 | 1.41 | 1.34 | 1.33 | 1.38 | 1.46 | 1.299 | 0.536 | 44.52 | 6.8 |
| 8.3 | 1.45 | 1.41 | 1.35 | 1.31 | 1.35 | 1.44 | 1.296 | 0.528 | 44.38 | 6.6 |
| 8.4 | 1.46 | 1.42 | 1.37 | 1.28 | 1.31 | 1.43 | 1.298 | 0.515 | 43.87 | 6.4 |
| 8.5 | 1.49 | 1.47 | 1.39 | 1.26 | 1.27 | 1.43 | 1.306 | 0.505 | 43.55 | 6.3 |
| 8.6 | 1.52 | 1.53 | 1.38 | 1.24 | 1.28 | 1.45 | 1.315 | 0.502 | 43.78 | 6.3 |
| 8.7 | 1.56 | 1.57 | 1.35 | 1.23 | 1.31 | 1.45 | 1.321 | 0.503 | 44.33 | 6.4 |
| 8.8 | 1.60 | 1.58 | 1.32 | 1.24 | 1.35 | 1.41 | 1.324 | 0.504 | 44.94 | 6.4 |
| 8.9 | 1.61 | 1.56 | 1.33 | 1.28 | 1.38 | 1.36 | 1.326 | 0.506 | 45.62 | 6.4 |
| 9.0 | 1.59 | 1.54 | 1.36 | 1.31 | 1.39 | 1.33 | 1.324 | 0.508 | 46.32 | 6.4 |
| 9.1 | 1.56 | 1.50 | 1.39 | 1.30 | 1.39 | 1.32 | 1.320 | 0.506 | 46.71 | 6.4 |
| 9.2 | 1.56 | 1.48 | 1.41 | 1.26 | 1.36 | 1.33 | 1.317 | 0.500 | 46.61 | 6.3 |
| 9.3 | 1.60 | 1.49 | 1.41 | 1.23 | 1.32 | 1.35 | 1.320 | 0.492 | 46.39 | 6.2 |
| 9.4 | 1.66 | 1.52 | 1.40 | 1.23 | 1.31 | 1.36 | 1.328 | 0.489 | 46.56 | 6.2 |
| 9.5 | 1.71 | 1.55 | 1.37 | 1.28 | 1.31 | 1.35 | 1.336 | 0.491 | 47.31 | 6.3 |
| 9.6 | 1.73 | 1.56 | 1.36 | 1.35 | 1.34 | 1.31 | 1.341 | 0.498 | 48.42 | 6.4 |
| 9.7 | 1.71 | 1.55 | 1.37 | 1.42 | 1.36 | 1.28 | 1.341 | 0.504 | 49.54 | 6.5 |
| 9.8 | 1.67 | 1.54 | 1.40 | 1.47 | 1.36 | 1.26 | 1.339 | 0.509 | 50.57 | 6.5 |
| 9.9 | 1.61 | 1.53 | 1.43 | 1.50 | 1.36 | 1.26 | 1.337 | 0.514 | 51.58 | 6.6 |
| 10.0 | 1.55 | 1.53 | 1.44 | 1.51 | 1.37 | 1.27 | 1.334 | 0.519 | 52.62 | 6.7 |
| 10.1 | 1.49 | 1.52 | 1.45 | 1.50 | 1.39 | 1.29 | 1.328 | 0.524 | 53.64 | 6.7 |
| 10.2 | 1.44 | 1.50 | 1.44 | 1.47 | 1.39 | 1.30 | 1.319 | 0.526 | 54.41 | 6.7 |
| 10.5 | 1.39 | 1.47 | 1.43 | 1.35 | 1.38 | 1.29 | 1.303 | 0.514 | 54.71 | 6.4 |
| 11.0 | 1.43 | 1.42 | 1.39 | 1.33 | 1.40 | 1.34 | 1.298 | 0.522 | 58.24 | 6.5 |
| 11.5 | 1.36 | 1.32 | 1.32 | 1.31 | 1.34 | 1.31 | 1.265 | 0.521 | 60.67 | 6.3 |
| 12.0 | 1.34 | 1.33 | 1.27 | 1.24 | 1.26 | 1.22 | 1.249 | 0.497 | 60.40 | 5.8 |
| 12.5 | 1.34 | 1.28 | 1.31 | 1.21 | 1.25 | 1.18 | 1.244 | 0.488 | 61.80 | 5.6 |
| 13.0 | 1.33 | 1.29 | 1.33 | 1.18 | 1.23 | 1.16 | 1.243 | 0.478 | 63.04 | 5.5 |
| 13.5 | 1.37 | 1.31 | 1.38 | 1.13 | 1.18 | 1.16 | 1.251 | 0.461 | 63.14 | 5.2 |
| 14.0 | 1.42 | 1.32 | 1.34 | 1.19 | 1.22 | 1.22 | 1.260 | 0.480 | 68.05 | 5.6 |
| 14.5 | 1.38 | 1.26 | 1.31 | 1.28 | 1.24 | 1.26 | 1.253 | 0.503 | 73.90 | 6.0 |
| 15.0 | 1.30 | 1.23 | 1.24 | 1.23 | 1.14 | 1.20 | 1.222 | 0.486 | 73.91 | 5.5 |
| 15.5 | 1.28 | 1.20 | 1.19 | 1.19 | 1.15 | 1.19 | 1.208 | 0.487 | 76.50 | 5.5 |
| 16.0 | 1.31 | 1.27 | 1.21 | 1.13 | 1.08 | 1.13 | 1.215 | 0.458 | 74.22 | 5.0 |
| 16.5 | 1.39 | 1.40 | 1.28 | 1.28 | 1.16 | 1.14 | 1.258 | 0.474 | 79.27 | 5.5 |
| 17.0 | 1.29 | 1.24 | 1.28 | 1.34 | 1.24 | 1.20 | 1.238 | 0.510 | 87.87 | 6.0 |
| 17.5 | 1.25 | 1.27 | 1.26 | 1.34 | 1.22 | 1.26 | 1.234 | 0.515 | 91.26 | 6.1 |
| 18.0 | 1.14 | 1.27 | 1.22 | 1.37 | 1.26 | 1.23 | 1.220 | 0.527 | 96.22 | 6.3 |
| 18.5 | 1.12 | 1.26 | 1.25 | 1.34 | 1.33 | 1.28 | 1.223 | 0.538 | 100.94 | 6.5 |
| 19.0 | 1.14 | 1.22 | 1.22 | 1.35 | 1.43 | 1.38 | 1.230 | 0.564 | 108.55 | 7.0 |
| 19.5 | 1.08 | 1.14 | 1.14 | 1.43 | 1.49 | 1.44 | 1.216 | 0.598 | 118.21 | 7.7 |
| 20.0 | 1.03 | 1.04 | 1.06 | 1.45 | 1.57 | 1.49 | 1.199 | 0.628 | 127.28 | 8.3 |
| 20.5 | 0.97 | 0.93 | 1.01 | 1.59 | 1.67 | 1.61 | 1.195 | 0.679 | 141.01 | 9.5 |
| 21.0 | 0.71 | 0.68 | 0.75 | 1.63 | 1.64 | 1.66 | 1.118 | 0.734 | 156.20 | 11.0 |
| 21.5 | 0.56 | 0.48 | 0.55 | 1.48 | 1.49 | 1.52 | 1.030 | 0.728 | 158.59 | 11.4 |
| 22.0 | 0.52 | 0.48 | 0.52 | 1.40 | 1.38 | 1.45 | 1.001 | 0.703 | 156.70 | 11.0 |
| 22.5 | 0.51 | 0.50 | 0.49 | 1.36 | 1.34 | 1.40 | 0.987 | 0.691 | 157.53 | 10.8 |
| 23.0 | 0.47 | 0.46 | 0.43 | 1.42 | 1.42 | 1.40 | 0.984 | 0.718 | 167.40 | 11.6 |
| 23.5 | 0.22 | 0.22 | 0.25 | 1.43 | 1.42 | 1.44 | 0.917 | 0.781 | 185.90 | 14.4 |
| 24.0 | 0.03 | 0.00 | -0.02 | 1.21 | 1.22 | 1.28 | 0.788 | 0.785 | 190.89 | 17.3 |

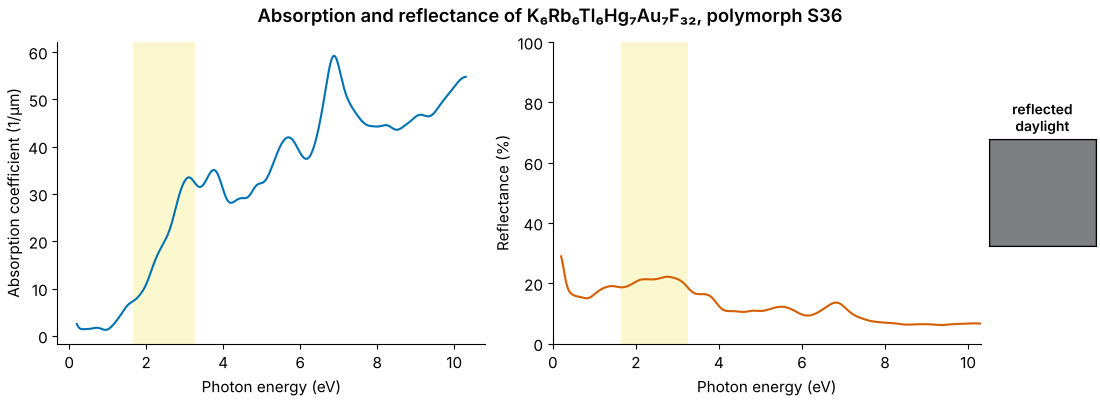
The absorption coefficient of the mean permittivity (left), and the reflectance face on as a mean over polarisations, smoothed by 0.05 eV (middle). Yellow marks the visible range. The square is the colour of reflected daylight.

Reflected daylight has the CIELAB coordinates L* 53, a* 0, b* -1, which is grey.

These are the most prominent peaks of the mean ε₂ between bands below 10 eV, after smoothing by 0.1 eV.

| Energy (eV) | ε₂ |
| --- | --- |
| 0.54 | 0.99 |
| 2.88 | 4.36 |
| 6.76 | 2.43 |

#### Energy loss and films

A fast electron loses energy in proportion to −Im(1/ε), which peaks at a plasmon, where ε₁ passes through zero. A peak at which ε₁ stays far from zero comes from transitions between bands, and the main plasmon can lie above the range shown. Local fields, which are left out, move such peaks. The curve is highest near the end of its range, and isn't reliable there, since local fields can damp such a rise strongly and the calculated bands are running out.

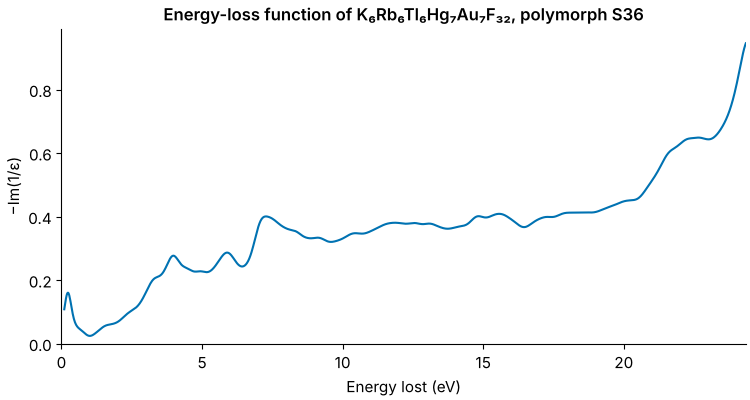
The loss function of the mean permittivity, as fast electrons would see it at small angles, smoothed by 0.1 eV.

A free-standing film of thickness d passes the share |(1 − r²) e^(iδ) / (1 − r² e^(2iδ))|² of the light, with r = (√ε − 1)/(√ε + 1) and δ = 2π √ε d/λ. The table gives it in %, for the mean permittivity.

| Wavelength (nm) | 5 nm | 20 nm | 50 nm |
| --- | --- | --- | --- |
| 193 | 73.3 | 36.8 | 11.7 |
| 248 | 78.1 | 43.6 | 18.7 |
| 355 | 76.8 | 41.2 | 17.3 |
| 405 | 73.9 | 36.9 | 14.7 |
| 486 | 78.7 | 43.0 | 21.9 |
| 589 | 84.7 | 52.1 | 28.8 |
| 656 | 88.7 | 60.4 | 35.1 |
| 1064 | 96.5 | 82.9 | 57.8 |
| 1550 | 98.1 | 91.4 | 76.0 |
| 2500 | 98.4 | 93.4 | 82.9 |

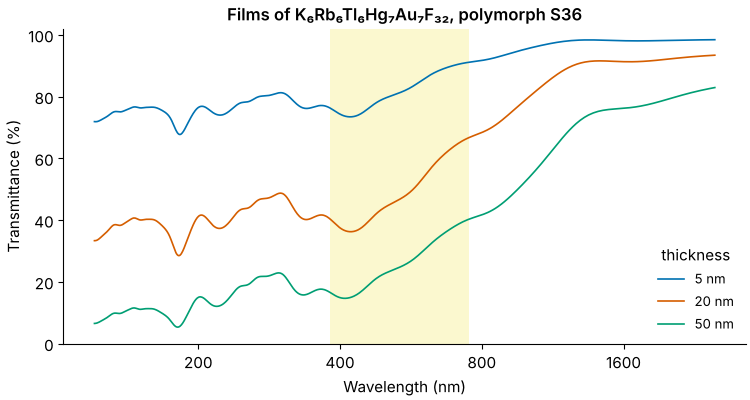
The transmittance of free-standing films of fine grains. Yellow marks the visible range.

#### Error bars

Each value was found again on each mesh alone. Its error bar is their standard deviation. The meshes are close to each other, and all have the same count along a₂ and a₃, so that covers only part of the sampling's error, and not the smearing, the functional or the assumed damping. Every mesh has the carriers' plasma energies, whose own error is left out.

|  | Value | 2×2×2 | 3×2×2 | 4×2×2 | ± |
| --- | --- | --- | --- | --- | --- |
| Plasma edge along x, where ε₁ first rises through zero (eV) | 0.31 | 0.36 | 0.33 | 0.24 | 0.06 |
| Reflectance at 193 nm (%) | 10.7 | 10.6 | 10.7 | 10.7 | 0.0 |
| Reflectance at 450 nm (%) | 22.2 | 20.2 | 23.4 | 22.8 | 1.7 |
| Reflectance at 589 nm (%) | 21.2 | 20.7 | 21.1 | 22.1 | 0.7 |
| Reflectance at 1550 nm (%) | 14.9 | 14.6 | 14.8 | 15.8 | 0.6 |

#### Limits

n, k, α, the loss function and the films use the plain mean of ε, which is rough wherever ε₁ has unlike signs along the axes.

## Fermi surface and conduction of K6Rb6Tl6Hg7Au7F32 (S36)

The bands are VASP's, in r²SCAN, with a Hubbard U where the polymorph has one.

The values are those of state S36, which stands for the polymorph.

The cell, in Å, is the one relaxed in r²SCAN+rVV10, with 64 atoms. Tensors are in its Cartesian frame.

```
    6.9399    -0.0023    -0.0083
    1.2889    11.0257    -0.0120
    2.7925     4.0630    15.7898
```

The density was found in r²SCAN without spin polarisation or U, in VASP, with plane waves to 500 eV on a 5×3×2 mesh. The levels were then calculated on a 10×6×6 mesh, at 184 distinct points, and BoltzTraP2's Fourier series carried them to a 75×45×33 one. All that took 19182 s on 60 CPUs (AMD EPYC). These are the levels of the 3 bands that come nearest to the Fermi level, in eV from VASP's value of it, at the 120 points where one is nearest.

| k | Band 346 | Band 347 | Band 348 |
| --- | --- | --- | --- |
| (−0.2, 0.333, 0.333) | −0.823 | −0.309 | 0.003 |
| (−0.2, 0.333, 0.5) | −0.824 | −0.309 | 0.003 |
| (−0.2, 0.333, 0.167) | −0.820 | −0.309 | 0.004 |
| (−0.2, 0.333, 0) | −0.818 | −0.309 | 0.005 |
| (0.2, −0.333, 0.333) | −0.822 | −0.309 | 0.005 |
| (0.2, −0.333, 0.167) | −0.819 | −0.309 | 0.006 |
| (−0.2, 0.5, 0.333) | −0.814 | −0.331 | 0.022 |
| (0.2, 0.5, 0.5) | −0.815 | −0.331 | 0.022 |
| (−0.2, 0.5, 0.167) | −0.812 | −0.331 | 0.023 |
| (0.2, 0.5, 0.333) | −0.814 | −0.331 | 0.023 |
| (0.2, 0.5, 0) | −0.811 | −0.331 | 0.024 |
| (0.2, 0.5, 0.167) | −0.812 | −0.331 | 0.025 |
| (−0.2, 0.167, 0.333) | −0.811 | −0.310 | 0.027 |
| (−0.2, 0.167, 0.167) | −0.808 | −0.310 | 0.028 |
| (−0.2, 0.167, 0.5) | −0.811 | −0.310 | 0.028 |
| (0.2, −0.167, 0.333) | −0.809 | −0.310 | 0.029 |
| (−0.2, 0.167, 0) | −0.806 | −0.310 | 0.030 |
| (0.2, −0.167, 0.167) | −0.806 | −0.311 | 0.031 |
| (0.3, 0.167, 0.167) | −0.700 | −0.514 | −0.036 |
| (0.3, 0.167, 0.333) | −0.701 | −0.514 | −0.036 |
| (0.3, 0.167, 0) | −0.699 | −0.515 | −0.037 |
| (0.3, 0.167, 0.5) | −0.702 | −0.514 | −0.037 |
| (−0.3, −0.167, 0.167) | −0.699 | −0.514 | −0.038 |
| (−0.3, −0.167, 0.333) | −0.701 | −0.514 | −0.038 |
| (0.3, 0.333, 0.167) | −0.711 | −0.501 | −0.042 |
| (0.3, 0.333, 0) | −0.710 | −0.501 | −0.043 |
| (0.3, 0.333, 0.333) | −0.712 | −0.501 | −0.043 |
| (0.3, 0.333, 0.5) | −0.712 | −0.500 | −0.044 |
| (−0.3, −0.333, 0.167) | −0.710 | −0.501 | −0.045 |
| (−0.3, −0.333, 0.333) | −0.712 | −0.501 | −0.045 |
| (0.3, 0, 0.167) | −0.753 | −0.494 | −0.051 |
| (0.3, 0, 0.333) | −0.755 | −0.494 | −0.051 |
| (0.3, 0, 0) | −0.751 | −0.495 | −0.053 |
| (0.3, 0, 0.5) | −0.756 | −0.494 | −0.053 |
| (−0.3, 0, 0.167) | −0.752 | −0.495 | −0.054 |
| (−0.3, 0, 0.333) | −0.754 | −0.495 | −0.054 |
| (−0.2, −0.333, 0.333) | −0.777 | −0.344 | 0.060 |
| (0.2, 0.333, 0.5) | −0.777 | −0.344 | 0.060 |
| (−0.2, −0.333, 0.167) | −0.776 | −0.344 | 0.061 |
| (0.2, 0.333, 0.333) | −0.776 | −0.345 | 0.061 |
| (0.2, 0.333, 0) | −0.775 | −0.344 | 0.062 |
| (0.2, 0.333, 0.167) | −0.775 | −0.345 | 0.062 |
| (−0.2, 0, 0.333) | −0.779 | −0.323 | 0.063 |
| (−0.2, 0, 0.167) | −0.777 | −0.323 | 0.064 |
| (0.2, 0, 0.5) | −0.779 | −0.324 | 0.064 |
| (0.2, 0, 0) | −0.776 | −0.324 | 0.066 |
| (0.2, 0, 0.333) | −0.777 | −0.324 | 0.066 |
| (0.2, 0, 0.167) | −0.776 | −0.324 | 0.067 |
| (0.3, 0.5, 0.167) | −0.780 | −0.464 | −0.071 |
| (0.3, 0.5, 0.333) | −0.781 | −0.463 | −0.071 |
| (0.3, 0.5, 0) | −0.779 | −0.464 | −0.072 |
| (0.3, 0.5, 0.5) | −0.782 | −0.463 | −0.072 |
| (−0.3, 0.5, 0.167) | −0.779 | −0.464 | −0.073 |
| (−0.3, 0.5, 0.333) | −0.781 | −0.464 | −0.073 |
| (0.3, −0.167, 0.167) | −0.819 | −0.460 | −0.078 |
| (0.3, −0.167, 0.333) | −0.822 | −0.460 | −0.078 |
| (−0.2, −0.167, 0.333) | −0.760 | −0.337 | 0.078 |
| (−0.3, 0.167, 0) | −0.816 | −0.461 | −0.079 |
| (−0.2, −0.167, 0.167) | −0.759 | −0.337 | 0.079 |
| (0.2, 0.167, 0.5) | −0.759 | −0.337 | 0.079 |
| (−0.3, 0.167, 0.5) | −0.823 | −0.460 | −0.079 |
| (−0.3, 0.167, 0.167) | −0.817 | −0.461 | −0.080 |
| (0.2, 0.167, 0.333) | −0.758 | −0.338 | 0.080 |
| (0.2, 0.167, 0) | −0.758 | −0.337 | 0.081 |
| (0.2, 0.167, 0.167) | −0.758 | −0.338 | 0.081 |
| (−0.3, 0.167, 0.333) | −0.821 | −0.461 | −0.081 |
| (0.3, −0.333, 0.167) | −0.836 | −0.442 | −0.091 |
| (0.3, −0.333, 0.333) | −0.840 | −0.442 | −0.091 |
| (−0.3, 0.333, 0) | −0.834 | −0.442 | −0.092 |
| (−0.3, 0.333, 0.5) | −0.841 | −0.442 | −0.092 |
| (−0.3, 0.333, 0.167) | −0.835 | −0.443 | −0.093 |
| (−0.3, 0.333, 0.333) | −0.838 | −0.443 | −0.093 |
| (0.4, 0.167, 0.333) | −0.770 | −0.675 | −0.122 |
| (0.4, 0.167, 0.167) | −0.769 | −0.676 | −0.123 |
| (0.4, 0, 0.333) | −0.841 | −0.680 | −0.123 |
| (0.4, 0, 0.5) | −0.841 | −0.681 | −0.123 |
| (0.4, 0.167, 0.5) | −0.770 | −0.675 | −0.123 |
| (0.4, 0.167, 0) | −0.767 | −0.676 | −0.124 |
| (0.4, 0, 0.167) | −0.839 | −0.680 | −0.124 |
| (−0.4, −0.167, 0.333) | −0.768 | −0.676 | −0.124 |
| (0.4, 0, 0) | −0.836 | −0.682 | −0.125 |
| (−0.4, −0.167, 0.167) | −0.767 | −0.676 | −0.125 |
| (−0.4, 0, 0.333) | −0.839 | −0.682 | −0.125 |
| (−0.4, 0, 0.167) | −0.836 | −0.682 | −0.126 |
| (0.4, 0.333, 0.167) | −0.729 | −0.631 | −0.128 |
| (0.4, 0.333, 0.333) | −0.730 | −0.630 | −0.128 |
| (0.4, 0.333, 0.5) | −0.730 | −0.630 | −0.128 |
| (0.4, 0.333, 0) | −0.728 | −0.631 | −0.129 |
| (−0.4, −0.333, 0.167) | −0.728 | −0.631 | −0.130 |
| (−0.4, −0.333, 0.333) | −0.729 | −0.630 | −0.130 |
| (0.4, 0.5, 0.167) | −0.729 | −0.608 | −0.135 |
| (0.4, −0.167, 0.167) | −0.883 | −0.641 | −0.135 |
| (0.4, 0.5, 0.333) | −0.730 | −0.607 | −0.135 |
| (0.4, −0.167, 0.333) | −0.886 | −0.640 | −0.135 |
| (−0.4, 0.167, 0.5) | −0.887 | −0.641 | −0.135 |
| (−0.4, 0.167, 0) | −0.881 | −0.642 | −0.136 |
| (−0.4, 0.167, 0.333) | −0.884 | −0.642 | −0.136 |
| (0.4, 0.5, 0.5) | −0.730 | −0.607 | −0.136 |
| (0.4, 0.5, 0) | −0.728 | −0.609 | −0.137 |
| (−0.4, 0.167, 0.167) | −0.881 | −0.643 | −0.137 |
| (−0.4, 0.5, 0.167) | −0.728 | −0.609 | −0.137 |
| (−0.4, 0.5, 0.333) | −0.729 | −0.608 | −0.137 |
| (0.4, −0.333, 0.333) | −0.815 | −0.607 | −0.142 |
| (0.4, −0.333, 0.167) | −0.814 | −0.607 | −0.143 |
| (0.5, 0, 0.333) | −0.893 | −0.784 | −0.143 |
| (0.5, 0, 0.5) | −0.893 | −0.784 | −0.143 |
| (−0.4, 0.333, 0.5) | −0.815 | −0.607 | −0.143 |
| (−0.4, 0.333, 0) | −0.813 | −0.608 | −0.144 |
| (0.5, 0, 0.167) | −0.893 | −0.785 | −0.144 |
| (−0.4, 0.333, 0.167) | −0.814 | −0.609 | −0.144 |
| (−0.4, 0.333, 0.333) | −0.815 | −0.608 | −0.144 |
| (0.5, 0, 0) | −0.893 | −0.785 | −0.145 |
| (0.5, 0.167, 0.333) | −0.841 | −0.749 | −0.151 |
| (0.5, 0.167, 0.5) | −0.841 | −0.749 | −0.151 |
| (0.5, 0.167, 0.167) | −0.841 | −0.749 | −0.152 |
| (0.5, −0.167, 0.333) | −0.840 | −0.749 | −0.152 |
| (0.5, 0.167, 0) | −0.840 | −0.750 | −0.153 |
| (0.5, −0.167, 0.167) | −0.839 | −0.749 | −0.153 |
| (0.5, 0.333, 0.333) | −0.750 | −0.680 | −0.164 |
| (0.5, −0.333, 0.333) | −0.749 | −0.681 | −0.164 |

For the density VASP printed:

```
       N       E                     dE             d eps       ncg     rms          rms(c)
DAV:   1    -0.138816375989E+04   -0.13882E+04   -0.23593E+01 22965   0.309E+01    0.244E+01
DAV:   2    -0.138695189374E+04    0.12119E+01   -0.67479E+01 23205   0.203E+01    0.150E+01
DAV:   3    -0.138514496148E+04    0.18069E+01   -0.34980E+00 23280   0.766E+00    0.896E+00
DAV:   4    -0.138488367668E+04    0.26128E+00   -0.42368E+00 25935   0.781E+00    0.419E+00
DAV:   5    -0.138474324381E+04    0.14043E+00   -0.80099E-01 20970   0.428E+00    0.157E+00
DAV:   6    -0.138477928797E+04   -0.36044E-01   -0.33735E-01 24180   0.145E+00    0.136E+00
DAV:   7    -0.138475173897E+04    0.27549E-01   -0.65265E-02 21900   0.161E+00    0.476E-01
DAV:   8    -0.138475692878E+04   -0.51898E-02   -0.52686E-02 21630   0.472E-01    0.471E-01
DAV:   9    -0.138475463348E+04    0.22953E-02   -0.68914E-03 16020   0.536E-01    0.145E-01
DAV:  10    -0.138475518140E+04   -0.54792E-03   -0.62423E-03 20385   0.175E-01    0.135E-01
DAV:  11    -0.138475501968E+04    0.16172E-03   -0.56316E-04 12825   0.127E-01    0.867E-02
DAV:  12    -0.138475499570E+04    0.23978E-04   -0.38705E-04 14100   0.669E-02    0.305E-02
DAV:  13    -0.138475500763E+04   -0.11928E-04   -0.91255E-05  9465   0.444E-02
   1 F= -.13847550E+04 E0= -.13847442E+04  d E =-.216067E-01
```

### The Fermi surface

Counting the electrons on the fine mesh at 300 K puts the Fermi level −12 meV from VASP's. The sheets are:

| Band | Share of the zone filled | States per eV and cell | Speed (10⁶ m/s) | Width (eV) |
| --- | --- | --- | --- | --- |
| 348 | 0.500 | 3.71 | 0.19 | 0.55 |

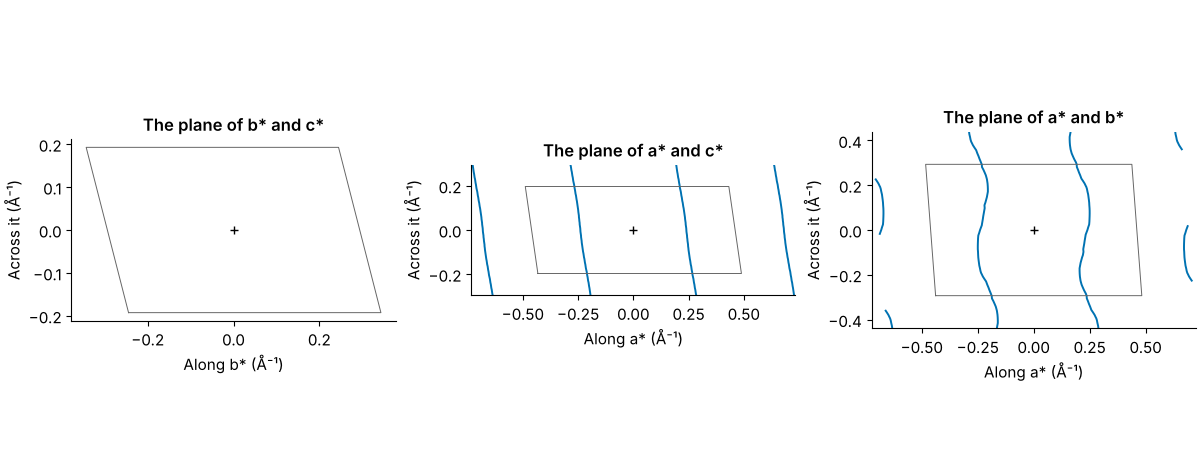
The Fermi surface of K6Rb6Tl6Hg7Au7F32 (S36), cut by three planes through Γ, which the cross marks. The grey outline is one cell of the reciprocal lattice, whose a*, b* and c* lie along the Cartesian directions (0.98, −0.12, −0.14), (0.00, 0.97, −0.25) and (0.00, 0.00, 1.00). No sheet crosses a plane that is empty.

### Conduction

With one time τ between collisions, σ/τ = e² ∑ vv (−∂f/∂E) over a unit volume. At 300 K, in 10¹⁹ S/(m s), it is:

```
    1.738    -0.010    -0.002
   -0.010     0.080     0.000
   -0.002     0.000     0.000
```

Each principal value gives a plasma energy ħ√(σ/τε₀). With one free path λ instead, σ/λ is the same sum with each term over its speed. In 10¹⁴ S/m² it is:

```
    0.865    -0.001    -0.001
   -0.001     0.043     0.000
   -0.001     0.000     0.000
```

1 band crosses the Fermi level, with 0.058 states per eV and atom and a root mean square speed of 0.19×10⁶ m/s. The unscreened plasma energies along the principal axes are 0.013, 0.20 and 0.92 eV. The product of the resistivity and the free path is 330×10⁻¹⁶ Ω m², the inverse of the mean σ/λ, which is for grains side by side.

| T (K) | Fermi level (meV) | States per eV and atom | σ/τ (S/(m s)) | σ/τ on the coarser mesh | S (μV/K) | S on the coarser mesh |
| --- | --- | --- | --- | --- | --- | --- |
| 300 | −12 | 0.0580 | 6.06×10¹⁸ | 7.32×10¹⁸ | −36.8 | −40.9 |
| 600 | +2 | 0.0570 | 6.37×10¹⁸ | 7.53×10¹⁸ | −57.0 | −56.3 |
| 900 | +17 | 0.0546 | 6.47×10¹⁸ | 7.47×10¹⁸ | −52.6 | −49.5 |

### Limits

The cell has an odd number of electrons, so without spin polarisation it must come out as a metal. A doubled cell or magnetic order may open a gap, and this calculation tried neither. No band at the Fermi level is wider than 0.55 eV and its electrons are slow, so their repulsion or a distortion may localise them. The crystal conducts over twenty times better along (1.00, −0.01, 0.00) than across it. A metal so nearly one-dimensional is prone to a distortion or a spin wave that a larger cell would allow. Across that axis band transport hardly applies. Spin–orbit coupling, which is strong on Au, Hg and Tl, may split bands and reshape the sheets. A mesh twice as coarse, on the same density, changes the mean σ/τ by 21%, and a Fourier series smooths the places where bands cross. Spin–orbit coupling is left out. The time between collisions wasn't calculated, since that needs the coupling to phonons, so no resistivity is predicted. One time for all carriers often gives a metal's Seebeck coefficient the wrong sign.
